# Simulated properties of HfMo3F22, polymorph S1

The nominal charges in HfMo3F22 are Hf +4, Mo +6 and F -1. A structure search gave the polymorphs and their orderings their names. “The learned potential” is the interatomic potential of that search. Our DFT code, like VASP, is a plane-wave DFT code. These logs supplement a report on the compound, whose other calculations supply the inputs that aren't derived here.

S1, an ordered state, as relaxed in r²SCAN+rVV10 with no U, in fractional coordinates:
P-1; a 5.010, b 8.744, c 16.952, α 90.9, β 98.4, γ 106.2
Hf 2i 0.714 0.388 0.037
Mo 2i 0.817 0.203 0.433
Mo 2i 0.547 0.389 0.702
Mo 2i 0.913 0.982 0.837
F 2i 0.792 0.589 0.710
F 2i 0.987 0.153 0.528
F 2i 0.370 0.435 0.607
F 2i 0.054 0.128 0.381
F 2i 0.563 0.005 0.422
F 2i 0.295 0.189 0.691
F 2i 0.581 0.279 0.485
F 2i 0.312 0.462 0.756
F 2i 0.720 0.339 0.797
F 2i 0.259 0.969 0.258
F 2i 0.150 0.912 0.783
F 2i 0.535 0.483 0.930
F 2i 0.563 0.809 0.988
F 2i 0.648 0.254 0.338
F 2i 0.000 0.373 0.967
F 2i 0.831 0.820 0.149
F 2i 0.078 0.920 0.931
F 2i 0.085 0.632 0.862
F 2i 0.213 0.685 0.350
F 2i 0.929 0.598 0.556
F 2i 0.349 0.215 0.174
F 2i 0.314 0.937 0.109
Hf has 6 F at 1.88–2.19 Å; Mo has 6 F at 1.83–1.84 Å.
By those neighbours, the Hf polyhedra share edges with one another and form chains; no two Mo share an anion. All the bonds between cations and anions together form isolated groups and chains.

A calculation below may use another cell or other axes, or relax the structure again.

## Charges and bonding of HfMo3F22 in polymorph S1

It is one ordered structure, in space group P-1.

Bader's analysis divides space at the surfaces across which the electron density has no gradient, so that each nucleus has a basin. The basins were found in the density of all electrons, rebuilt from the projector-augmented waves, with the weights of Yu and Trinkle in critic2. The smooth valence density was then added up in them, since a grid can't resolve the cusps at the nuclei.

The cell has 52 atoms, and these vectors in Å, which fix the axes x, y and z and all fractional coordinates: a₁ = (5.0097, 0.0057, 0.0031); a₂ = (-2.4543, 8.3920, 0.0127); a₃ = (-2.4876, -1.0365, 16.7364). The density is that of r²SCAN+rVV10 in VASP at 600 eV, on a 4×2×1 mesh of k-points, and is tabulated on a grid of 72×128×250 points.

```
       N       E                     dE             d eps       ncg     rms          rms(c)
DAV:   1    -0.531918949168E+03   -0.53192E+03   -0.91035E+00  4144   0.171E+01    0.472E+01
DAV:   2    -0.531447338354E+03    0.47161E+00   -0.14078E+00  4880   0.961E+00    0.339E+01
DAV:   3    -0.532322987955E+03   -0.87565E+00   -0.21348E+00  4592   0.115E+01    0.670E+00
DAV:   4    -0.531345624021E+03    0.97736E+00   -0.10686E+00  4536   0.855E+00    0.255E+00
DAV:   5    -0.531374743101E+03   -0.29119E-01   -0.15020E-01  4616   0.157E+00    0.115E+00
DAV:   6    -0.531374662326E+03    0.80775E-04   -0.40110E-03  4856   0.411E-01    0.110E+00
DAV:   7    -0.531374637100E+03    0.25226E-04   -0.15443E-04  4104   0.545E-02    0.711E-01
DAV:   8    -0.531374189905E+03    0.44719E-03   -0.10427E-03  4808   0.253E-01    0.267E-01
DAV:   9    -0.531374179657E+03    0.10248E-04   -0.14290E-04  3632   0.665E-02
   1 F= -.53137418E+03 E0= -.53137418E+03  d E =-.285813E-46
```

This is critic2's table, with the atoms in order of atomic number. Volumes are in bohr³, each of 0.14818 Å³. The last column has the valence electrons in each basin, and the columns cp, ncp and mult, which label the sites, aren't used. Nor are Pop and Lap, the sums of the whole density and its Laplacian, which the cusps spoil.

```
* Integrated atomic properties
# Integrable properties 1 to 4
# Id   cp   ncp   Name  Z   mult     Volume            Pop             Lap          electrons
  1    1    1      F    9   --   9.52763349E+01  9.47681038E+00  1.18432925E-01  7.52889757E+00
  2    2    2      F    9   --   9.72926189E+01  9.55134818E+00 -1.72456536E+00  7.53572962E+00
  3    3    3      F    9   --   9.75590688E+01  9.47613453E+00  1.59578451E+00  7.53607849E+00
  4    4    4      F    9   --   9.76911974E+01  9.53149188E+00 -2.30808684E-03  7.53657038E+00
  5    5    5      F    9   --   9.69851933E+01  9.45900404E+00  2.09462392E+00  7.53497214E+00
  6    6    6      F    9   --   9.69607925E+01  9.51856056E+00  3.20367268E-01  7.53645022E+00
  7    7    7      F    9   --   9.83308619E+01  9.53646833E+00 -1.58919127E-01  7.53804319E+00
  8    8    8      F    9   --   9.93887843E+01  9.54214653E+00 -1.71423783E-01  7.54067291E+00
  9    9    4      F    9   --   9.76911974E+01  9.53149188E+00 -2.30808686E-03  7.53657038E+00
  10   10   9      F    9   --   9.70686574E+01  9.51743471E+00 -2.16019193E-01  7.54053437E+00
  11   11   10     F    9   --   9.77911521E+01  9.49274634E+00 -1.30070295E-01  7.53282167E+00
  12   12   11     F    9   --   9.61135894E+01  9.56809766E+00  4.83595859E-01  7.53116190E+00
  13   13   12     F    9   --   9.47380082E+01  9.68195688E+00 -1.32385847E-02  7.72783261E+00
  14   14   13     F    9   --   1.03553557E+02  9.63724021E+00 -5.66769691E-01  7.65959384E+00
  15   15   14     F    9   --   9.81325303E+01  9.45778113E+00 -4.34978798E-01  7.53609905E+00
  16   16   15     F    9   --   9.36440633E+01  9.78397535E+00  2.97918680E-01  7.72651600E+00
  17   17   16     F    9   --   9.69270259E+01  9.60091670E+00  2.65874600E-01  7.53521095E+00
  18   18   17     F    9   --   9.44360207E+01  9.51611606E+00  2.84033912E-01  7.54701114E+00
  19   19   5      F    9   --   9.69851933E+01  9.45900404E+00  2.09462392E+00  7.53497214E+00
  20   20   3      F    9   --   9.75590688E+01  9.47613453E+00  1.59578451E+00  7.53607849E+00
  21   21   18     F    9   --   1.03161004E+02  9.67715837E+00 -7.09458088E-01  7.65997332E+00
  22   22   19     F    9   --   9.81085550E+01  9.46271474E+00 -5.22230794E-02  7.53713539E+00
  23   23   20     F    9   --   9.67790920E+01  9.54222388E+00 -1.60061228E+00  7.53401497E+00
  24   24   8      F    9   --   9.93887843E+01  9.54214653E+00 -1.71423783E-01  7.54067291E+00
  25   25   14     F    9   --   9.81325303E+01  9.45778113E+00 -4.34978798E-01  7.53609905E+00
  26   26   1      F    9   --   9.52763349E+01  9.47681038E+00  1.18432925E-01  7.52889757E+00
  27   27   10     F    9   --   9.77911521E+01  9.49274634E+00 -1.30070295E-01  7.53282167E+00
  28   28   21     F    9   --   9.62007378E+01  9.49003333E+00  6.40388148E-01  7.54644456E+00
  29   29   16     F    9   --   9.69270259E+01  9.60091670E+00  2.65874600E-01  7.53521095E+00
  30   30   22     F    9   --   9.72420060E+01  9.49810582E+00 -3.67014216E-02  7.53637901E+00
  31   31   21     F    9   --   9.62007378E+01  9.49003333E+00  6.40388148E-01  7.54644456E+00
  32   32   11     F    9   --   9.61135894E+01  9.56809766E+00  4.83595859E-01  7.53116190E+00
  33   33   22     F    9   --   9.72420060E+01  9.49810582E+00 -3.67014216E-02  7.53637901E+00
  34   34   17     F    9   --   9.44360207E+01  9.51611606E+00  2.84033912E-01  7.54701114E+00
  35   35   20     F    9   --   9.67790920E+01  9.54222388E+00 -1.60061228E+00  7.53401497E+00
  36   36   12     F    9   --   9.47380082E+01  9.68195688E+00 -1.32385847E-02  7.72783261E+00
  37   37   13     F    9   --   1.03553557E+02  9.63724021E+00 -5.66769691E-01  7.65959384E+00
  38   38   19     F    9   --   9.81085550E+01  9.46271474E+00 -5.22230794E-02  7.53713539E+00
  39   39   7      F    9   --   9.83308619E+01  9.53646833E+00 -1.58919127E-01  7.53804319E+00
  40   40   9      F    9   --   9.70686574E+01  9.51743471E+00 -2.16019193E-01  7.54053437E+00
  41   41   6      F    9   --   9.69607925E+01  9.51856056E+00  3.20367268E-01  7.53645022E+00
  42   42   2      F    9   --   9.72926189E+01  9.55134818E+00 -1.72456536E+00  7.53572962E+00
  43   43   18     F    9   --   1.03161004E+02  9.67715837E+00 -7.09458089E-01  7.65997332E+00
  44   44   15     F    9   --   9.36440633E+01  9.78397535E+00  2.97918680E-01  7.72651600E+00
  45   45   23     Mo   42  --   5.39725207E+01  4.07734612E+01 -1.62406743E-01  1.07840511E+01
  46   46   24     Mo   42  --   5.39881810E+01  3.71445177E+01 -6.27586100E-02  1.07840387E+01
  47   47   24     Mo   42  --   5.39881810E+01  3.71445177E+01 -6.27586100E-02  1.07840387E+01
  48   48   23     Mo   42  --   5.39725207E+01  4.07734612E+01 -1.62406743E-01  1.07840511E+01
  49   49   25     Mo   42  --   5.40064924E+01  3.72214575E+01  6.42239561E-03  1.07838718E+01
  50   50   25     Mo   42  --   5.40064924E+01  3.72214575E+01  6.42239561E-03  1.07838718E+01
  51   51   26     Hf   72  --   7.00770244E+01  6.44055118E+01 -6.49890681E-02  9.20989201E+00
  52   52   26     Hf   72  --   7.00770244E+01  6.44055118E+01 -6.49890681E-02  9.20989201E+00
------------------------------------------------------------------------------------------------
  Sum                            4.75085014E+03  7.79126828E+02  4.54819515E-12  4.15999994E+02
```

critic2 took 13.2 s, reading the grids included, with 16 threads (AMD EPYC).

The basins hold 416.000 of the cell's 416 valence electrons, and fill 704.00 of its 704.00 Å³. An atom's charge is the valence count that the calculation gives it, less the electrons N in its basin. Its radius is that of a sphere of the basin's volume.

| Site | Atoms | Fractional position | Valence | N | Charge (e) | Volume (Å³) | Radius (Å) |
| --- | --- | --- | --- | --- | --- | --- | --- |
| Hf | 2 | 0.714 0.388 0.037 | 12 | 9.210 | +2.790 | 10.38 | 1.35 |
| Mo1 | 2 | 0.817 0.203 0.433 | 14 | 10.784 | +3.216 | 8.00 | 1.24 |
| Mo2 | 2 | 0.547 0.389 0.702 | 14 | 10.784 | +3.216 | 8.00 | 1.24 |
| Mo3 | 2 | 0.913 0.982 0.837 | 14 | 10.784 | +3.216 | 8.00 | 1.24 |
| F1 | 2 | 0.792 0.589 0.710 | 7 | 7.529 | -0.529 | 14.12 | 1.50 |
| F2 | 2 | 0.987 0.153 0.528 | 7 | 7.536 | -0.536 | 14.42 | 1.51 |
| F3 | 2 | 0.370 0.435 0.607 | 7 | 7.536 | -0.536 | 14.46 | 1.51 |
| F4 | 2 | 0.054 0.128 0.381 | 7 | 7.537 | -0.537 | 14.48 | 1.51 |
| F5 | 2 | 0.563 0.005 0.422 | 7 | 7.535 | -0.535 | 14.37 | 1.51 |
| F6 | 2 | 0.295 0.189 0.691 | 7 | 7.537 | -0.537 | 14.37 | 1.51 |
| F7 | 2 | 0.581 0.279 0.485 | 7 | 7.538 | -0.538 | 14.57 | 1.52 |
| F8 | 2 | 0.312 0.462 0.756 | 7 | 7.541 | -0.541 | 14.73 | 1.52 |
| F9 | 2 | 0.720 0.339 0.797 | 7 | 7.540 | -0.540 | 14.38 | 1.51 |
| F10 | 2 | 0.259 0.969 0.258 | 7 | 7.533 | -0.533 | 14.49 | 1.51 |
| F11 | 2 | 0.150 0.912 0.783 | 7 | 7.531 | -0.531 | 14.24 | 1.50 |
| F12 | 2 | 0.535 0.483 0.930 | 7 | 7.728 | -0.728 | 14.04 | 1.50 |
| F13 | 2 | 0.563 0.809 0.988 | 7 | 7.660 | -0.660 | 15.35 | 1.54 |
| F14 | 2 | 0.648 0.254 0.338 | 7 | 7.536 | -0.536 | 14.54 | 1.51 |
| F15 | 2 | 0.000 0.373 0.967 | 7 | 7.726 | -0.726 | 13.88 | 1.49 |
| F16 | 2 | 0.831 0.820 0.149 | 7 | 7.535 | -0.535 | 14.36 | 1.51 |
| F17 | 2 | 0.078 0.920 0.931 | 7 | 7.547 | -0.547 | 13.99 | 1.49 |
| F18 | 2 | 0.085 0.632 0.862 | 7 | 7.660 | -0.660 | 15.29 | 1.54 |
| F19 | 2 | 0.213 0.685 0.350 | 7 | 7.537 | -0.537 | 14.54 | 1.51 |
| F20 | 2 | 0.929 0.598 0.556 | 7 | 7.534 | -0.534 | 14.34 | 1.51 |
| F21 | 2 | 0.349 0.215 0.174 | 7 | 7.546 | -0.546 | 14.26 | 1.50 |
| F22 | 2 | 0.314 0.937 0.109 | 7 | 7.536 | -0.536 | 14.41 | 1.51 |

For an error bar the charges were found again in r²SCAN with lighter settings: 500 eV, a 2×1×1 mesh, a grid of 60×108×200 points and no rVV10.

```
* Integrated atomic properties
# Integrable properties 1 to 4
# Id   cp   ncp   Name  Z   mult     Volume            Pop             Lap          electrons
  1    1    1      F    9   --   9.51854772E+01  9.46576830E+00  1.01097238E+00  7.52754319E+00
  2    2    2      F    9   --   9.72028334E+01  9.40384018E+00  1.14606065E+00  7.53356939E+00
  3    3    3      F    9   --   9.74086754E+01  9.60831410E+00  9.62861799E-01  7.53384358E+00
  4    4    4      F    9   --   9.77118873E+01  9.63089510E+00  1.64362418E-01  7.53526770E+00
  5    5    5      F    9   --   9.69351563E+01  9.43407296E+00 -1.13853241E+00  7.53400880E+00
  6    6    6      F    9   --   9.68719913E+01  9.47228798E+00 -1.24478913E+00  7.53546646E+00
  7    7    7      F    9   --   9.84626149E+01  9.79353558E+00  7.95264397E-01  7.53695730E+00
  8    8    8      F    9   --   9.94760047E+01  9.62057947E+00  4.67952046E-01  7.53947891E+00
  9    9    4      F    9   --   9.77118873E+01  9.63089510E+00  1.64362418E-01  7.53526770E+00
  10   10   9      F    9   --   9.68824745E+01  9.45186881E+00  5.22921740E-01  7.53826447E+00
  11   11   10     F    9   --   9.77359117E+01  9.37775899E+00  1.34640087E+00  7.53069145E+00
  12   12   11     F    9   --   9.62407455E+01  9.43856426E+00 -1.99859750E-01  7.53008870E+00
  13   13   12     F    9   --   9.46513133E+01  1.00961635E+01 -3.49199917E-01  7.72778068E+00
  14   14   13     F    9   --   1.03303069E+02  9.54313527E+00 -2.06588311E+00  7.65819485E+00
  15   15   14     F    9   --   9.80513816E+01  9.40946482E+00 -1.24815474E+00  7.53393642E+00
  16   16   15     F    9   --   9.37262087E+01  9.67980133E+00  4.66086610E-02  7.72728395E+00
  17   17   16     F    9   --   9.68266368E+01  9.53274570E+00 -1.74187096E-01  7.53388668E+00
  18   18   17     F    9   --   9.43702823E+01  9.47754890E+00  1.96877618E+00  7.54490445E+00
  19   19   5      F    9   --   9.69351563E+01  9.43407296E+00 -1.13853241E+00  7.53400880E+00
  20   20   3      F    9   --   9.74086754E+01  9.60831410E+00  9.62861799E-01  7.53384358E+00
  21   21   18     F    9   --   1.02958252E+02  9.60453418E+00  1.20403330E-01  7.65871414E+00
  22   22   19     F    9   --   9.81124299E+01  9.88294299E+00 -2.71990478E-02  7.53588717E+00
  23   23   20     F    9   --   9.68007489E+01  9.49225140E+00 -1.04236268E+00  7.53294645E+00
  24   24   8      F    9   --   9.94760047E+01  9.62057947E+00  4.67952046E-01  7.53947891E+00
  25   25   14     F    9   --   9.80513816E+01  9.40946482E+00 -1.24815474E+00  7.53393642E+00
  26   26   1      F    9   --   9.51854772E+01  9.46576830E+00  1.01097238E+00  7.52754319E+00
  27   27   10     F    9   --   9.77359117E+01  9.37775899E+00  1.34640087E+00  7.53069145E+00
  28   28   21     F    9   --   9.62518029E+01  9.58697041E+00  4.95158485E-01  7.54556473E+00
  29   29   16     F    9   --   9.68266368E+01  9.53274570E+00 -1.74187096E-01  7.53388668E+00
  30   30   22     F    9   --   9.74146672E+01  9.70318149E+00  3.30703966E-01  7.53513644E+00
  31   31   21     F    9   --   9.62518029E+01  9.58697041E+00  4.95158485E-01  7.54556473E+00
  32   32   11     F    9   --   9.62407455E+01  9.43856426E+00 -1.99859750E-01  7.53008870E+00
  33   33   22     F    9   --   9.74146672E+01  9.70318149E+00  3.30703967E-01  7.53513644E+00
  34   34   17     F    9   --   9.43702823E+01  9.47754890E+00  1.96877618E+00  7.54490445E+00
  35   35   20     F    9   --   9.68007489E+01  9.49225140E+00 -1.04236268E+00  7.53294645E+00
  36   36   12     F    9   --   9.46513133E+01  1.00961635E+01 -3.49199917E-01  7.72778068E+00
  37   37   13     F    9   --   1.03303069E+02  9.54313527E+00 -2.06588311E+00  7.65819485E+00
  38   38   19     F    9   --   9.81124299E+01  9.88294299E+00 -2.71990478E-02  7.53588717E+00
  39   39   7      F    9   --   9.84626149E+01  9.79353558E+00  7.95264397E-01  7.53695730E+00
  40   40   9      F    9   --   9.68824745E+01  9.45186881E+00  5.22921740E-01  7.53826447E+00
  41   41   6      F    9   --   9.68719913E+01  9.47228798E+00 -1.24478913E+00  7.53546646E+00
  42   42   2      F    9   --   9.72028334E+01  9.40384018E+00  1.14606065E+00  7.53356939E+00
  43   43   18     F    9   --   1.02958252E+02  9.60453418E+00  1.20403330E-01  7.65871414E+00
  44   44   15     F    9   --   9.37262087E+01  9.67980133E+00  4.66086610E-02  7.72728395E+00
  45   45   23     Mo   42  --   5.41153507E+01  3.73402676E+01 -8.60070420E-01  1.07929007E+01
  46   46   24     Mo   42  --   5.41225665E+01  3.75985201E+01 -3.57684986E-01  1.07928794E+01
  47   47   24     Mo   42  --   5.41225665E+01  3.75985201E+01 -3.57684986E-01  1.07928794E+01
  48   48   23     Mo   42  --   5.41153507E+01  3.73402676E+01 -8.60070420E-01  1.07929007E+01
  49   49   25     Mo   42  --   5.41529042E+01  3.71013954E+01 -5.44804019E-01  1.07928495E+01
  50   50   25     Mo   42  --   5.41529042E+01  3.71013954E+01 -5.44804019E-01  1.07928495E+01
  51   51   26     Hf   72  --   7.03896050E+01  6.58412166E+01 -1.19926294E-01  9.21187078E+00
  52   52   26     Hf   72  --   7.03896050E+01  6.58412166E+01 -1.19926294E-01  9.21187078E+00
  53    --   --    ??   --  --   6.40782638E-02  9.45046121E-05 -5.79331722E-03  9.45401270E-05
  54    --   --    ??   --  --   6.40782638E-02  9.45046121E-05 -5.79331722E-03  9.45401270E-05
------------------------------------------------------------------------------------------------
  Sum                            4.75085014E+03  7.77175440E+02 -2.93973092E-12  4.16000022E+02
```

critic2 took 3.6 s, reading the grids included, with 16 threads (Intel(R) Xeon(R) Processor).

Then they were found with those settings in the hybrid HSE06.

```
       N       E                     dE             d eps       ncg     rms          rms(c)
DAV:   1    -0.395753238011E+03   -0.39575E+03   -0.78342E+00  1328   0.130E+01    0.149E+02
DAV:   2    -0.395680025287E+03    0.73213E-01   -0.55539E-01  1296   0.472E+00    0.134E+02
DAV:   3    -0.395622483995E+03    0.57541E-01   -0.19864E-01  1416   0.175E+00    0.108E+02
DAV:   4    -0.395623515601E+03   -0.10316E-02   -0.44942E-02  1376   0.798E-01    0.854E+01
DAV:   5    -0.395618511631E+03    0.50040E-02   -0.10292E-02  1128   0.583E-01    0.662E+01
DAV:   6    -0.395617176782E+03    0.13348E-02   -0.45814E-03   736   0.356E-01    0.506E+01
DAV:   7    -0.395617023015E+03    0.15377E-03   -0.22918E-03   608   0.170E-01    0.385E+01
DAV:   8    -0.395616942293E+03    0.80723E-04   -0.64508E-04   512   0.117E-01    0.297E+01
DAV:   9    -0.395616922210E+03    0.20082E-04   -0.31459E-04   512   0.960E-02    0.227E+01
DAV:  10    -0.395616937132E+03   -0.14921E-04   -0.22450E-04   512   0.736E-02    0.177E+01
DAV:  11    -0.395616957769E+03   -0.20637E-04   -0.13639E-04   512   0.613E-02    0.136E+01
DAV:  12    -0.395616977654E+03   -0.19885E-04   -0.90047E-05   512   0.440E-02    0.108E+01
DAV:  13    -0.395616992671E+03   -0.15017E-04   -0.50138E-05   512   0.365E-02    0.830E+00
DAV:  14    -0.395617004735E+03   -0.12064E-04   -0.32493E-05   512   0.249E-02
   1 F= -.39561700E+03 E0= -.39561700E+03  d E =-.651805E-13
```

```
* Integrated atomic properties
# Integrable properties 1 to 4
# Id   cp   ncp   Name  Z   mult     Volume            Pop             Lap          electrons
  1    1    1      F    9   --   9.53089362E+01  9.48115825E+00  8.98070442E-01  7.54294267E+00
  2    2    2      F    9   --   9.73252125E+01  9.41968635E+00  1.19230756E+00  7.54941173E+00
  3    3    3      F    9   --   9.75346016E+01  9.62394750E+00  1.00518393E+00  7.54951413E+00
  4    4    4      F    9   --   9.78315424E+01  9.64639173E+00  1.58116414E-01  7.55085015E+00
  5    5    5      F    9   --   9.70507747E+01  9.44956719E+00 -1.22393020E+00  7.54952014E+00
  6    6    6      F    9   --   9.69837548E+01  9.48772723E+00 -1.27184133E+00  7.55089490E+00
  7    7    7      F    9   --   9.85879671E+01  9.80898902E+00  7.54414350E-01  7.55253213E+00
  8    8    8      F    9   --   9.96364671E+01  9.63611092E+00  4.27751968E-01  7.55506356E+00
  9    9    4      F    9   --   9.78315424E+01  9.64639173E+00  1.58116426E-01  7.55085015E+00
  10   10   9      F    9   --   9.70450220E+01  9.46779983E+00  5.41674816E-01  7.55420306E+00
  11   11   10     F    9   --   9.78521557E+01  9.39352342E+00  1.36990723E+00  7.54632826E+00
  12   12   11     F    9   --   9.63591326E+01  9.45404291E+00 -2.27742488E-01  7.54547165E+00
  13   13   12     F    9   --   9.46769118E+01  1.01029861E+01 -2.69332616E-01  7.73451863E+00
  14   14   13     F    9   --   1.03384871E+02  9.55516774E+00 -2.04565302E+00  7.66986075E+00
  15   15   14     F    9   --   9.81914947E+01  9.42536883E+00 -1.21436261E+00  7.54984675E+00
  16   16   15     F    9   --   9.37586312E+01  9.68681238E+00  4.52024346E-02  7.73406596E+00
  17   17   16     F    9   --   9.69883405E+01  9.54823333E+00 -2.02671775E-01  7.54933370E+00
  18   18   17     F    9   --   9.45440625E+01  9.49319412E+00  1.78185363E+00  7.56047941E+00
  19   19   5      F    9   --   9.70507749E+01  9.44956719E+00 -1.22393006E+00  7.54952015E+00
  20   20   3      F    9   --   9.75346012E+01  9.62394749E+00  1.00518389E+00  7.54951411E+00
  21   21   18     F    9   --   1.03034240E+02  9.61671027E+00  5.17014843E-02  7.67054360E+00
  22   22   19     F    9   --   9.82262416E+01  9.89825024E+00 -4.50036948E-02  7.55130749E+00
  23   23   20     F    9   --   9.69132736E+01  9.50776194E+00 -1.11631620E+00  7.54848182E+00
  24   24   8      F    9   --   9.96364670E+01  9.63611092E+00  4.27751978E-01  7.55506356E+00
  25   25   14     F    9   --   9.81914946E+01  9.42536882E+00 -1.21436269E+00  7.54984675E+00
  26   26   1      F    9   --   9.53089360E+01  9.48115826E+00  8.98070393E-01  7.54294266E+00
  27   27   10     F    9   --   9.78521558E+01  9.39352342E+00  1.36990723E+00  7.54632827E+00
  28   28   21     F    9   --   9.64285425E+01  9.60235326E+00  5.66210281E-01  7.56089862E+00
  29   29   16     F    9   --   9.69883407E+01  9.54823333E+00 -2.02671798E-01  7.54933371E+00
  30   30   22     F    9   --   9.75732204E+01  9.71856378E+00  3.14895795E-01  7.55055661E+00
  31   31   21     F    9   --   9.64285427E+01  9.60235326E+00  5.66210198E-01  7.56089863E+00
  32   32   11     F    9   --   9.63591325E+01  9.45404291E+00 -2.27742480E-01  7.54547164E+00
  33   33   22     F    9   --   9.75732207E+01  9.71856379E+00  3.14895829E-01  7.55055662E+00
  34   34   17     F    9   --   9.45440621E+01  9.49319411E+00  1.78185350E+00  7.56047939E+00
  35   35   20     F    9   --   9.69132735E+01  9.50776194E+00 -1.11631620E+00  7.54848181E+00
  36   36   12     F    9   --   9.46769119E+01  1.01029861E+01 -2.69332647E-01  7.73451863E+00
  37   37   13     F    9   --   1.03384871E+02  9.55516774E+00 -2.04565290E+00  7.66986075E+00
  38   38   19     F    9   --   9.82262419E+01  9.89825024E+00 -4.50036899E-02  7.55130750E+00
  39   39   7      F    9   --   9.85879674E+01  9.80898902E+00  7.54414336E-01  7.55253214E+00
  40   40   9      F    9   --   9.70450219E+01  9.46779984E+00  5.41674779E-01  7.55420305E+00
  41   41   6      F    9   --   9.69837546E+01  9.48772724E+00 -1.27184133E+00  7.55089489E+00
  42   42   2      F    9   --   9.73252129E+01  9.41968636E+00  1.19230775E+00  7.54941175E+00
  43   43   18     F    9   --   1.03034241E+02  9.61671028E+00  5.17013983E-02  7.67054360E+00
  44   44   15     F    9   --   9.37586314E+01  9.68681238E+00  4.52024408E-02  7.73406597E+00
  45   45   23     Mo   42  --   5.33998869E+01  3.72466624E+01 -7.15349292E-01  1.06994356E+01
  46   46   24     Mo   42  --   5.34057605E+01  3.75048874E+01 -2.52798477E-01  1.06993833E+01
  47   47   24     Mo   42  --   5.34057605E+01  3.75048874E+01 -2.52798479E-01  1.06993833E+01
  48   48   23     Mo   42  --   5.33998869E+01  3.72466623E+01 -7.15349291E-01  1.06994356E+01
  49   49   25     Mo   42  --   5.34330794E+01  3.70074001E+01 -5.23675053E-01  1.06989277E+01
  50   50   25     Mo   42  --   5.34330795E+01  3.70074001E+01 -5.23675051E-01  1.06989277E+01
  51   51   26     Hf   72  --   6.98910518E+01  6.58046578E+01 -1.63615887E-02  9.17555656E+00
  52   52   26     Hf   72  --   6.98910519E+01  6.58046578E+01 -1.63615402E-02  9.17555656E+00
  53    --   --    ??   --  --   5.98946798E-02  8.15836833E-05  1.77480108E-02  8.17871397E-05
  54    --   --    ??   --  --   5.98946815E-02  8.15836849E-05  1.77480127E-02  8.17871475E-05
------------------------------------------------------------------------------------------------
  Sum                            4.75085014E+03  7.77176071E+02 -7.43908754E-12  4.16000021E+02
```

The error bar is the root of the sum of the squares of the two changes in each element's mean. It covers the settings and the choice between these two functionals, and not the choice of how to divide space.

| Element | First run (e) | Lighter settings (e) | HSE06 (e) | ± |
| --- | --- | --- | --- | --- |
| Hf | +2.790 | +2.788 | +2.824 | 0.036 |
| Mo | +3.216 | +3.207 | +3.301 | 0.094 |
| F | -0.565 | -0.564 | -0.578 | 0.014 |

Hirshfeld's rule divides space otherwise. It shares the density at each point among the atoms in proportion to their free, neutral densities, and usually gives smaller charges. Here it was applied to the smooth valence density of the first run.

```
* Integrated atomic properties
# Integrable properties 1 to 4
# Id   cp   ncp   Name  Z   mult     Volume            Pop             Lap          electrons
  1    1    1      F    9   --   7.61198774E+01  9.11534966E+00 -1.51622100E+00  7.16607187E+00
  2    2    2      F    9   --   7.74115271E+01  9.18827465E+00 -1.51818294E+00  7.17130880E+00
  3    3    3      F    9   --   7.75726566E+01  9.11312161E+00 -1.51270715E+00  7.17171192E+00
  4    4    4      F    9   --   7.76639224E+01  9.16754653E+00 -1.51092182E+00  7.17128095E+00
  5    5    5      F    9   --   7.72715649E+01  9.09737866E+00 -1.51610591E+00  7.17200969E+00
  6    6    6      F    9   --   7.72279859E+01  9.15728075E+00 -1.51570933E+00  7.17383717E+00
  7    7    7      F    9   --   7.79348935E+01  9.17177114E+00 -1.51481855E+00  7.17200065E+00
  8    8    8      F    9   --   7.75942110E+01  9.17157904E+00 -1.54326999E+00  7.16876086E+00
  9    9    4      F    9   --   7.76639224E+01  9.16754653E+00 -1.51092182E+00  7.17128095E+00
  10   10   9      F    9   --   7.59222979E+01  9.14770034E+00 -1.55211745E+00  7.16946248E+00
  11   11   10     F    9   --   7.77685711E+01  9.13006889E+00 -1.51299453E+00  7.16877816E+00
  12   12   11     F    9   --   7.63570537E+01  9.20281510E+00 -1.52179475E+00  7.16450042E+00
  13   13   12     F    9   --   6.44520660E+01  9.12929828E+00 -2.25297125E+00  7.17041067E+00
  14   14   13     F    9   --   7.42158788E+01  9.20029232E+00 -1.69656089E+00  7.21637648E+00
  15   15   14     F    9   --   7.78355436E+01  9.09415662E+00 -1.51519733E+00  7.17113809E+00
  16   16   15     F    9   --   6.40259019E+01  9.23277908E+00 -2.25950748E+00  7.17053264E+00
  17   17   16     F    9   --   7.59946730E+01  9.23292608E+00 -1.56046869E+00  7.16585991E+00
  18   18   17     F    9   --   7.27940228E+01  9.12775735E+00 -1.64556292E+00  7.15730911E+00
  19   19   5      F    9   --   7.72715649E+01  9.09737866E+00 -1.51610591E+00  7.17200969E+00
  20   20   3      F    9   --   7.75726566E+01  9.11312161E+00 -1.51270715E+00  7.17171192E+00
  21   21   18     F    9   --   7.40181205E+01  9.24054320E+00 -1.69640830E+00  7.21708162E+00
  22   22   19     F    9   --   7.77890134E+01  9.09771370E+00 -1.51108003E+00  7.17077895E+00
  23   23   20     F    9   --   7.71804290E+01  9.18088512E+00 -1.51865050E+00  7.17132852E+00
  24   24   8      F    9   --   7.75942110E+01  9.17157904E+00 -1.54326999E+00  7.16876086E+00
  25   25   14     F    9   --   7.78355436E+01  9.09415662E+00 -1.51519733E+00  7.17113809E+00
  26   26   1      F    9   --   7.61198774E+01  9.11534966E+00 -1.51622100E+00  7.16607187E+00
  27   27   10     F    9   --   7.77685711E+01  9.13006889E+00 -1.51299453E+00  7.16877816E+00
  28   28   21     F    9   --   7.45110438E+01  9.10853304E+00 -1.61566744E+00  7.16361907E+00
  29   29   16     F    9   --   7.59946730E+01  9.23292608E+00 -1.56046869E+00  7.16585991E+00
  30   30   22     F    9   --   7.59171941E+01  9.12596603E+00 -1.55344024E+00  7.16287017E+00
  31   31   21     F    9   --   7.45110438E+01  9.10853304E+00 -1.61566744E+00  7.16361907E+00
  32   32   11     F    9   --   7.63570537E+01  9.20281510E+00 -1.52179475E+00  7.16450042E+00
  33   33   22     F    9   --   7.59171941E+01  9.12596603E+00 -1.55344024E+00  7.16287017E+00
  34   34   17     F    9   --   7.27940228E+01  9.12775735E+00 -1.64556292E+00  7.15730911E+00
  35   35   20     F    9   --   7.71804290E+01  9.18088512E+00 -1.51865050E+00  7.17132852E+00
  36   36   12     F    9   --   6.44520660E+01  9.12929828E+00 -2.25297125E+00  7.17041067E+00
  37   37   13     F    9   --   7.42158788E+01  9.20029232E+00 -1.69656089E+00  7.21637648E+00
  38   38   19     F    9   --   7.77890134E+01  9.09771370E+00 -1.51108003E+00  7.17077895E+00
  39   39   7      F    9   --   7.79348935E+01  9.17177114E+00 -1.51481855E+00  7.17200065E+00
  40   40   9      F    9   --   7.59222979E+01  9.14770034E+00 -1.55211745E+00  7.16946248E+00
  41   41   6      F    9   --   7.72279859E+01  9.15728075E+00 -1.51570933E+00  7.17383717E+00
  42   42   2      F    9   --   7.74115271E+01  9.18827465E+00 -1.51818294E+00  7.17130880E+00
  43   43   18     F    9   --   7.40181205E+01  9.24054320E+00 -1.69640830E+00  7.21708162E+00
  44   44   15     F    9   --   6.40259019E+01  9.23277908E+00 -2.25950748E+00  7.17053264E+00
  45   45   23     Mo   42  --   1.73711659E+02  4.29518131E+01  9.09538604E+00  1.29704723E+01
  46   46   24     Mo   42  --   1.73202393E+02  3.93206214E+01  9.06196984E+00  1.29681727E+01
  47   47   24     Mo   42  --   1.73202393E+02  3.93206214E+01  9.06196984E+00  1.29681727E+01
  48   48   23     Mo   42  --   1.73711659E+02  4.29518131E+01  9.09538605E+00  1.29704723E+01
  49   49   25     Mo   42  --   1.69084371E+02  3.93898702E+01  9.02845848E+00  1.29600212E+01
  50   50   25     Mo   42  --   1.69084371E+02  3.93898702E+01  9.02845848E+00  1.29600212E+01
  51   51   26     Hf   72  --   2.01848199E+02  6.64673719E+01  8.37454414E+00  1.12943026E+01
  52   52   26     Hf   72  --   2.01848199E+02  6.64673719E+01  8.37454414E+00  1.12943026E+01
------------------------------------------------------------------------------------------------
  Sum                            4.75085014E+03  7.79126828E+02  6.87592205E-10  4.15999994E+02
```

critic2 took 16.8 s, reading the grids included, with 16 threads (AMD EPYC).

| Element | Valence | Mean N | Hirshfeld charge (e) | Bader charge (e) |
| --- | --- | --- | --- | --- |
| Hf | 12 | 11.294 | +0.706 | +2.790 |
| Mo | 14 | 12.966 | +1.034 | +3.216 |
| F | 7 | 7.173 | -0.173 | -0.565 |

The nominal charges are oxidation states that were assumed with the composition, and not calculated, so they need not be this structure's. Against them the mean Bader charges are Hf +2.79 for +4 (70%), Mo +3.22 for +6 (54%) and F -0.57 for -1 (57%).

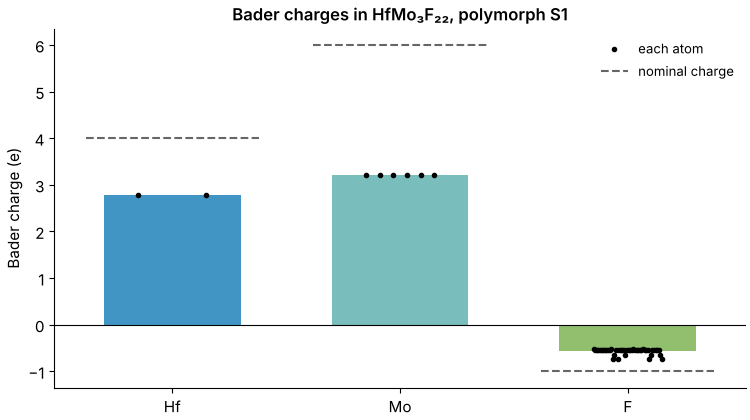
The Bader charge of each atom (dots) and each element's mean (bars), with the assumed nominal charges (dashed).

Neighbours are pairs with no third atom in the sphere that they span, and within 1.2 times either atom's nearest distance, with each distance scaled by the two covalent radii. A contact with under a fifth of the density of the densest one between the same elements is left out, as is one whose line dips twice. Along each pair's straight line the density of all electrons was interpolated, and its least value found. That lies close to the bond critical point of an unbent bond. It is low where closed shells touch, and higher where electrons are shared. Its place divides the distance into two radii.

| Pair | Distance (Å) | In the cell | Least density (e/Å³) | First radius (Å) | Second radius (Å) |
| --- | --- | --- | --- | --- | --- |
| Mo2–F1 | 1.827 | 2 | 1.187 | 0.97 | 0.86 |
| Mo3–F11 | 1.827 | 2 | 1.188 | 0.97 | 0.86 |
| Mo3–F22 | 1.829 | 2 | 1.182 | 0.97 | 0.86 |
| Mo3–F10 | 1.829 | 2 | 1.182 | 0.97 | 0.86 |
| Mo1–F20 | 1.830 | 2 | 1.178 | 0.97 | 0.86 |
| Mo2–F19 | 1.830 | 2 | 1.180 | 0.97 | 0.86 |
| Mo3–F16 | 1.830 | 2 | 1.178 | 0.97 | 0.86 |
| Mo1–F4 | 1.831 | 2 | 1.178 | 0.97 | 0.86 |
| Mo1–F14 | 1.831 | 2 | 1.176 | 0.97 | 0.86 |
| Mo1–F5 | 1.831 | 2 | 1.175 | 0.97 | 0.86 |
| Mo1–F2 | 1.831 | 2 | 1.178 | 0.97 | 0.86 |
| Mo1–F7 | 1.831 | 2 | 1.176 | 0.97 | 0.86 |
| Mo2–F3 | 1.831 | 2 | 1.177 | 0.97 | 0.86 |
| Mo2–F9 | 1.832 | 2 | 1.172 | 0.97 | 0.86 |
| Mo2–F6 | 1.832 | 2 | 1.173 | 0.97 | 0.86 |
| Mo2–F8 | 1.832 | 2 | 1.175 | 0.97 | 0.86 |
| Mo3–F17 | 1.835 | 2 | 1.162 | 0.97 | 0.86 |
| Mo3–F21 | 1.837 | 2 | 1.157 | 0.97 | 0.86 |
| Hf–F18 | 1.885 | 2 | 1.026 | 1.00 | 0.89 |
| Hf–F13 | 1.885 | 2 | 1.026 | 1.00 | 0.89 |
| Hf–F15 | 2.020 | 2 | 0.709 | 1.07 | 0.95 |
| Hf–F12 | 2.022 | 2 | 0.705 | 1.07 | 0.95 |
| Hf–F12 | 2.184 | 2 | 0.460 | 1.16 | 1.03 |
| Hf–F15 | 2.188 | 2 | 0.456 | 1.16 | 1.03 |

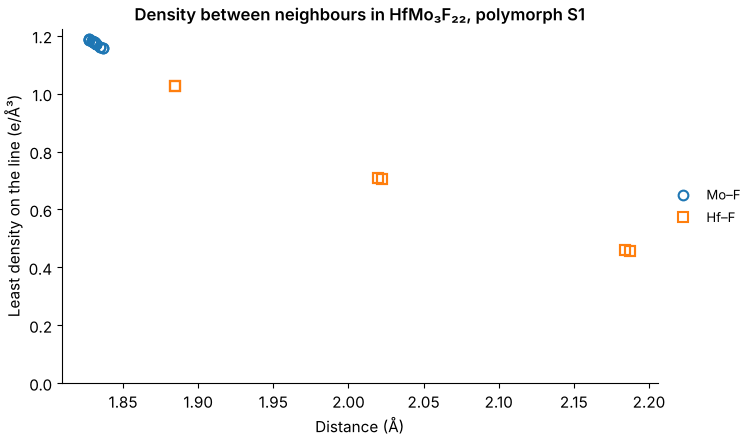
The least electron density on the straight line between each pair of neighbours, against their distance.

This is the density in e/Å³ along the densest contact of each pair of elements, against the share of the way from the first atom to the second.

| Share | Mo–F, 1.83 Å | Hf–F, 1.88 Å |
| --- | --- | --- |
| 0.15 | 58.3 | 115 |
| 0.20 | 15.4 | 35.5 |
| 0.25 | 8.24 | 14 |
| 0.30 | 5.71 | 7.22 |
| 0.35 | 3.75 | 4.06 |
| 0.40 | 2.38 | 2.34 |
| 0.45 | 1.59 | 1.46 |
| 0.50 | 1.24 | 1.09 |
| 0.55 | 1.21 | 1.04 |
| 0.60 | 1.47 | 1.28 |
| 0.65 | 2.04 | 1.81 |
| 0.70 | 3.03 | 2.76 |
| 0.75 | 4.65 | 4.33 |
| 0.80 | 7.1 | 6.78 |
| 0.85 | 10.3 | 10.1 |

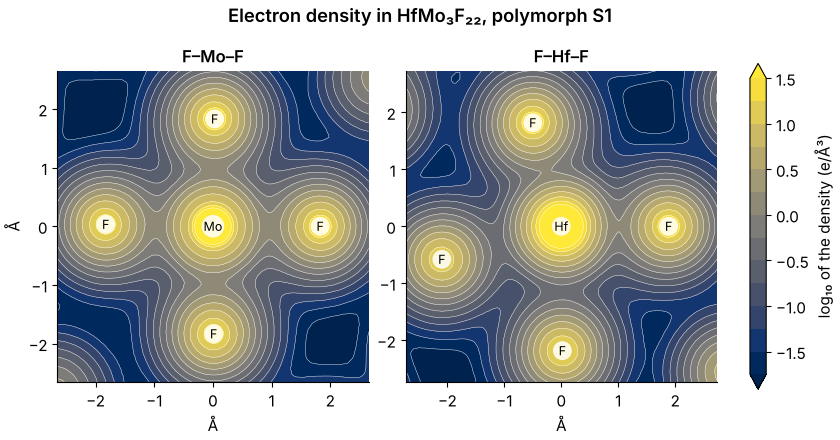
The density of all electrons in planes through F–Mo–F and F–Hf–F, with contours a quarter of a decade apart. Atoms within 0.35 Å of a plane are labelled.

The electron localisation function, ELF, is near 1 where electrons pair, 0.5 in a uniform gas, and near 0 between closed shells. It was found from the smooth valence orbitals on a grid of 30×54×108 points, so it is only qualitative near a nucleus, and means nothing inside the cores. These are its values along the same lines.

| Share | Mo–F | Hf–F |
| --- | --- | --- |
| 0.25 | 0.82 | 0.85 |
| 0.30 | 0.82 | 0.84 |
| 0.35 | 0.76 | 0.77 |
| 0.40 | 0.59 | 0.57 |
| 0.45 | 0.37 | 0.32 |
| 0.50 | 0.25 | 0.20 |
| 0.55 | 0.31 | 0.26 |
| 0.60 | 0.51 | 0.49 |
| 0.65 | 0.71 | 0.71 |
| 0.70 | 0.79 | 0.80 |
| 0.75 | 0.79 | 0.80 |

| Pair | Mean ELF where the density is least |
| --- | --- |
| Mo–F | 0.26 |
| Hf–F | 0.17 |

Its maxima above 0.6 that lie over 0.45 Å from every nucleus mark bonding pairs, lone pairs, or the closed outer shell of an anion or a cation. One this close to a heavy atom can lie inside its core. In a void with almost no density the function is unreliable. Those over 0.5 Å beyond the nearest atom's covalent radius aren't listed. This is the highest beside each site.

| Nearest site | ELF | Fractional position | Distance (Å) | Next nearest | Its distance (Å) |
| --- | --- | --- | --- | --- | --- |
| Hf | 0.89 | 0.633 0.370 0.056 | 0.54 | F13 | 1.69 |
| F13 | 0.86 | 0.633 0.870 0.991 | 0.55 | F17 | 2.26 |
| F18 | 0.86 | 0.033 0.630 0.833 | 0.52 | F1 | 2.22 |
| F11 | 0.86 | 0.233 0.907 0.769 | 0.52 | Mo3 | 2.34 |
| F22 | 0.86 | 0.667 0.111 0.907 | 0.54 | Mo3 | 2.32 |
| F15 | 0.85 | 0.000 0.315 0.954 | 0.55 | Hf | 2.35 |
| F12 | 0.85 | 0.533 0.463 0.898 | 0.57 | Hf | 2.38 |
| F16 | 0.85 | 0.800 0.759 0.139 | 0.53 | Mo3 | 2.31 |
| F1 | 0.85 | 0.133 0.352 0.287 | 0.54 | Mo2 | 2.37 |
| F4 | 0.85 | 0.867 0.870 0.639 | 0.55 | Mo1 | 2.35 |
| F19 | 0.85 | 0.133 0.704 0.361 | 0.53 | Mo2 | 2.35 |
| F6 | 0.85 | 0.800 0.852 0.324 | 0.53 | Mo2 | 2.31 |
| F10 | 0.85 | 0.700 0.000 0.713 | 0.55 | Mo3 | 2.25 |
| F7 | 0.85 | 0.467 0.704 0.491 | 0.54 | Mo1 | 2.35 |
| F20 | 0.85 | 0.133 0.463 0.454 | 0.54 | Mo1 | 2.36 |
| F5 | 0.85 | 0.500 0.056 0.583 | 0.53 | Mo1 | 2.36 |
| F14 | 0.85 | 0.633 0.296 0.315 | 0.55 | Mo1 | 2.33 |
| F8 | 0.85 | 0.767 0.519 0.231 | 0.54 | Mo2 | 2.37 |
| F2 | 0.85 | 0.933 0.870 0.454 | 0.56 | Mo1 | 2.34 |
| F3 | 0.85 | 0.667 0.574 0.426 | 0.55 | Mo2 | 2.34 |
| F9 | 0.85 | 0.800 0.315 0.815 | 0.56 | Mo2 | 2.34 |
| F17 | 0.85 | 0.100 0.870 0.944 | 0.53 | Mo3 | 2.28 |
| F21 | 0.85 | 0.433 0.259 0.194 | 0.56 | Mo3 | 2.32 |
| Mo3 | 0.83 | 0.100 0.074 0.176 | 0.52 | F21 | 1.49 |
| Mo2 | 0.83 | 0.633 0.426 0.722 | 0.54 | F1 | 1.46 |
| Mo1 | 0.83 | 0.800 0.167 0.407 | 0.52 | F4 | 1.53 |

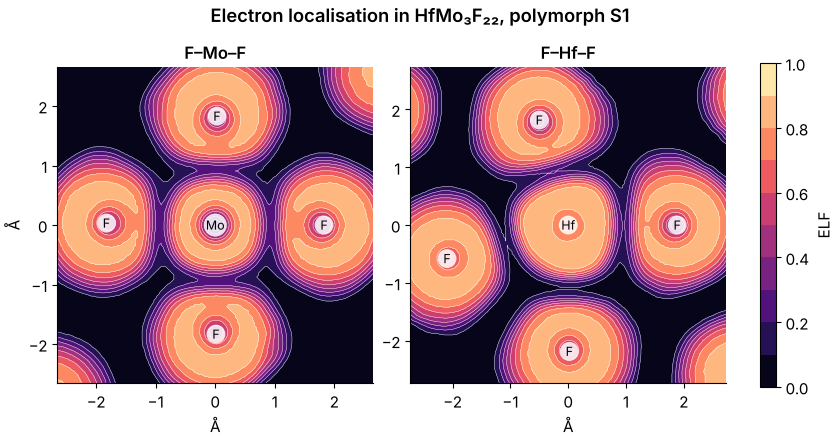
The electron localisation function of the valence electrons in planes through F–Mo–F and F–Hf–F. Atoms within 0.35 Å of a plane are labelled, and values inside their cores mean nothing. Any specks or ragged edges where the density is low are numerical noise.

VASP averages an electron's electrostatic energy in the smooth density over a small sphere round each nucleus. Between atoms of one element, a lower energy tends to bind the core electrons more tightly. It isn't a core level, which also feels exchange and correlation, and the true shape of the atom's own shells inside its sphere. So calculated core levels can split by more or less. These are VASP's values in eV, with the atoms in order of atomic number.

```
 average (electrostatic) potential at core
       1-121.7659       2-121.7453       3-121.7412       4-121.7429       5-121.7423
       6-121.7176       7-121.7389       8-121.7355       9-121.7429      10-121.7465
      11-121.8119      12-121.8147      13-121.5187      14-120.4514      15-121.7433
      16-121.5203      17-121.8208      18-121.8345      19-121.7423      20-121.7412
      21-120.4446      22-121.7614      23-121.7497      24-121.7355      25-121.7433
      26-121.7659      27-121.8119      28-121.7978      29-121.8208      30-121.7976
      31-121.7978      32-121.8147      33-121.7976      34-121.8345      35-121.7497
      36-121.5187      37-120.4514      38-121.7614      39-121.7389      40-121.7465
      41-121.7176      42-121.7453      43-120.4446      44-121.5203      45-116.3049
      46-116.3017      47-116.3017      48-116.3049      49-116.3700      50-116.3700
      51 -97.5133      52 -97.5133
```

| Site | Energy at the core (eV) | Below the element's mean (eV) | Madelung potential of the Bader charges (V) | Of the nominal charges (V) |
| --- | --- | --- | --- | --- |
| Hf | -97.513 | 0.00 | -23.96 | -35.32 |
| Mo1 | -116.305 | -0.02 | -28.89 | -53.57 |
| Mo2 | -116.302 | -0.02 | -28.86 | -53.44 |
| Mo3 | -116.370 | +0.04 | -28.79 | -53.36 |
| F1 | -121.766 | +0.14 | +7.76 | +15.01 |
| F2 | -121.745 | +0.12 | +7.83 | +14.95 |
| F3 | -121.741 | +0.12 | +7.84 | +14.97 |
| F4 | -121.743 | +0.12 | +7.79 | +14.85 |
| F5 | -121.742 | +0.12 | +7.84 | +14.98 |
| F6 | -121.718 | +0.09 | +7.87 | +15.03 |
| F7 | -121.739 | +0.11 | +7.83 | +14.92 |
| F8 | -121.736 | +0.11 | +7.89 | +15.01 |
| F9 | -121.746 | +0.12 | +8.04 | +15.34 |
| F10 | -121.812 | +0.19 | +7.88 | +15.08 |
| F11 | -121.815 | +0.19 | +7.83 | +14.99 |
| F12 | -121.519 | -0.11 | +11.26 | +14.90 |
| F13 | -120.451 | -1.17 | +8.10 | +11.06 |
| F14 | -121.743 | +0.12 | +7.82 | +14.92 |
| F15 | -121.520 | -0.10 | +11.25 | +14.89 |
| F16 | -121.821 | +0.20 | +8.05 | +15.40 |
| F17 | -121.835 | +0.21 | +8.21 | +15.29 |
| F18 | -120.445 | -1.18 | +8.12 | +11.08 |
| F19 | -121.761 | +0.14 | +7.86 | +15.01 |
| F20 | -121.750 | +0.13 | +7.83 | +14.97 |
| F21 | -121.798 | +0.17 | +8.16 | +15.17 |
| F22 | -121.798 | +0.17 | +7.91 | +15.07 |

The Madelung potentials are Ewald sums over point charges at the other nuclei. A higher one binds electrons more tightly, but it leaves out the atom's own charge and the shapes of its neighbours, so it need not follow small shifts. Their energy, E = ½ Σ qV, is -8.63 eV per atom with the Bader charges and -27.43 with the nominal ones.

## Thermal conductivity of the lattice of polymorph S1

The phonons here are calculated in the learned interatomic potential that was used for the structure search.

Phonons carry heat in two ways. Each mode travels as a particle until it is scattered, which gives κ = Σ c·v·v·τ/V from its heat capacity c, group velocity v and lifetime τ. Where branches lie closer together than their widths, heat also passes between them like a wave. That second part, the coherence, comes from the terms of the Green–Kubo formula that join two different branches at one wave vector, each weighted by a Lorentzian of their difference in frequency with the sum of their widths. It is negligible in simple crystals, but its share grows with temperature, and it can dominate in large or soft cells. Both need the modes' widths, and so the cubic part of the energy.

### Polymorph S1

The structure (52 atoms in the primitive cell) is at rest in the potential, and its harmonic constants come from a supercell of 2912 atoms.

#### How anharmonic it is

Six supercells were drawn at each temperature from the harmonic phonons' own distribution of displacements, with zero-point motion and without modes under 0.3 THz. The measure is the rms of the force that the harmonic constants miss, over the rms of the whole force. The test's supercell is smaller than the phonons', and has harmonic constants of its own. Perturbation theory is taken here to be rough where that passes 0.4.

| T (K) | All atoms | F | Mo | Hf |
| --- | --- | --- | --- | --- |
| 100 | 0.234 | 0.254 | 0.210 | 0.210 |
| 300 | 0.454 | 0.523 | 0.325 | 0.352 |
| 600 | 0.605 | 0.681 | 0.417 | 0.528 |

#### Third-order force constants

Each atom of the primitive cell was moved by ±0.03 Å along each axis, together with each atom within 5.15 Å of it, in a supercell of 260 atoms. That took 79,992 supercells. From the force F on a third atom, Φ = −[F(+,+) − F(+,−) − F(−,+) + F(−,−)]/(4h²), where h is the step. The constants were kept for the 44,314 ordered sets of three atoms, the first in the primitive cell, that all lie within that range of one another. They should not depend on the order of the three, and averaging over the orders changed them by 0.21%. They should also sum to zero over any one atom, since moving the whole crystal costs nothing. The cut-off breaks that rule slightly, and restoring it changed them by 0.60%.

#### Widths

A mode decays into two others, or merges with one, at a rate given by the golden rule, and its width is that rate over 2π. The sum runs over a mesh of 120 wave vectors, of which 61 are distinct, with tetrahedra for the conservation of energy. Natural isotopes add a width that doesn't depend on temperature. Widths here are full widths in THz, and a lifetime is τ = 1/(2π × width). These are the optical modes at Γ. The rule fails for a mode that is wider than its frequency, and overstates the isotopes' width in a flat branch. No separate long-range electric term is added to the phonons, so the splitting of longitudinal from transverse optical modes is missing at Γ and rough near it.

| Mode | THz | Width at 100 K | 300 K | 600 K | From isotopes | Lifetime at 300 K (ps) |
| --- | --- | --- | --- | --- | --- | --- |
| 4 | 0.66 | 0.0591 | 0.1819 | 0.3647 | 0.0000 | 0.875 |
| 5 | 0.77 | 0.0718 | 0.2205 | 0.4420 | 0.0000 | 0.722 |
| 6 | 0.77 | 0.0418 | 0.1295 | 0.2597 | 0.0000 | 1.23 |
| 7 | 0.90 | 0.0509 | 0.1569 | 0.3148 | 0.0001 | 1.01 |
| 8 | 1.10 | 0.0710 | 0.2174 | 0.4358 | 0.0002 | 0.731 |
| 9 | 1.11 | 0.0736 | 0.2275 | 0.4565 | 0.0002 | 0.699 |
| 10 | 1.17 | 0.0388 | 0.1205 | 0.2419 | 0.0001 | 1.32 |
| 11 | 1.19 | 0.1354 | 0.4132 | 0.8279 | 0.0003 | 0.385 |
| 12 | 1.22 | 0.0988 | 0.3020 | 0.6052 | 0.0003 | 0.527 |
| 13 | 1.27 | 0.0352 | 0.1087 | 0.2180 | 0.0003 | 1.46 |
| 14 | 1.46 | 0.0737 | 0.2270 | 0.4556 | 0.0003 | 0.700 |
| 15 | 1.48 | 0.0570 | 0.1803 | 0.3632 | 0.0003 | 0.881 |
| 16 | 1.54 | 0.0435 | 0.1359 | 0.2734 | 0.0002 | 1.17 |
| 17 | 1.58 | 0.0314 | 0.0990 | 0.1993 | 0.0001 | 1.60 |
| 18 | 1.60 | 0.0968 | 0.2963 | 0.5941 | 0.0004 | 0.536 |
| 19 | 1.64 | 0.0554 | 0.1738 | 0.3498 | 0.0003 | 0.914 |
| 20 | 1.72 | 0.0432 | 0.1362 | 0.2743 | 0.0002 | 1.17 |
| 21 | 1.74 | 0.0527 | 0.1639 | 0.3293 | 0.0005 | 0.968 |
| 22 | 1.82 | 0.0674 | 0.2127 | 0.4282 | 0.0005 | 0.746 |
| 23 | 1.83 | 0.0532 | 0.1654 | 0.3322 | 0.0005 | 0.960 |
| 24 | 1.88 | 0.0972 | 0.3072 | 0.6182 | 0.0004 | 0.517 |
| 25 | 1.97 | 0.0625 | 0.1990 | 0.4009 | 0.0000 | 0.800 |
| 26 | 2.02 | 0.0759 | 0.2416 | 0.4864 | 0.0000 | 0.659 |
| 27 | 2.08 | 0.0876 | 0.2835 | 0.5717 | 0.0000 | 0.561 |
| 28 | 2.13 | 0.1091 | 0.3453 | 0.6948 | 0.0000 | 0.461 |
| 29 | 2.15 | 0.0876 | 0.2802 | 0.5644 | 0.0000 | 0.568 |
| 30 | 2.15 | 0.1027 | 0.3263 | 0.6568 | 0.0000 | 0.488 |
| 31 | 2.24 | 0.0964 | 0.3043 | 0.6121 | 0.0000 | 0.523 |
| 32 | 2.31 | 0.0951 | 0.2964 | 0.5955 | 0.0000 | 0.537 |
| 33 | 2.31 | 0.0864 | 0.2732 | 0.5499 | 0.0000 | 0.582 |
| 34 | 2.37 | 0.1233 | 0.3854 | 0.7745 | 0.0000 | 0.413 |
| 35 | 2.38 | 0.1328 | 0.4133 | 0.8300 | 0.0000 | 0.385 |
| 36 | 2.46 | 0.1172 | 0.3622 | 0.7271 | 0.0000 | 0.439 |
| 37 | 2.47 | 0.0801 | 0.2486 | 0.4992 | 0.0000 | 0.640 |
| 38 | 2.54 | 0.1123 | 0.3468 | 0.6962 | 0.0000 | 0.459 |
| 39 | 2.56 | 0.1341 | 0.4170 | 0.8374 | 0.0000 | 0.382 |
| 40 | 2.66 | 0.1726 | 0.5319 | 1.0671 | 0.0000 | 0.299 |
| 41 | 3.20 | 0.1200 | 0.3681 | 0.7390 | 0.0000 | 0.432 |
| 42 | 3.37 | 0.1085 | 0.3475 | 0.7015 | 0.0001 | 0.458 |
| 43 | 3.52 | 0.0823 | 0.2664 | 0.5389 | 0.0000 | 0.597 |
| 44 | 3.52 | 0.0849 | 0.2748 | 0.5563 | 0.0000 | 0.579 |
| 45 | 3.72 | 0.0913 | 0.2751 | 0.5515 | 0.0000 | 0.579 |
| 46 | 3.89 | 0.0561 | 0.1718 | 0.3476 | 0.0000 | 0.926 |
| 47 | 3.93 | 0.0659 | 0.1955 | 0.3943 | 0.0000 | 0.814 |
| 48 | 3.97 | 0.0618 | 0.1883 | 0.3797 | 0.0000 | 0.845 |
| 49 | 4.04 | 0.0735 | 0.2186 | 0.4404 | 0.0000 | 0.728 |
| 50 | 4.05 | 0.0726 | 0.2132 | 0.4279 | 0.0000 | 0.746 |
| 51 | 4.11 | 0.0667 | 0.2002 | 0.4028 | 0.0000 | 0.795 |
| 52 | 4.13 | 0.0605 | 0.1780 | 0.3573 | 0.0000 | 0.894 |
| 53 | 4.15 | 0.0673 | 0.2013 | 0.4046 | 0.0002 | 0.790 |
| 54 | 4.17 | 0.1144 | 0.3345 | 0.6700 | 0.0000 | 0.476 |
| 55 | 4.23 | 0.0832 | 0.2408 | 0.4819 | 0.0000 | 0.661 |
| 56 | 4.32 | 0.0848 | 0.2468 | 0.4940 | 0.0000 | 0.645 |
| 57 | 4.32 | 0.0862 | 0.2479 | 0.4956 | 0.0000 | 0.642 |
| 58 | 4.36 | 0.0946 | 0.2806 | 0.5626 | 0.0000 | 0.567 |
| 59 | 4.48 | 0.1386 | 0.3992 | 0.7963 | 0.0000 | 0.399 |
| 60 | 4.49 | 0.1167 | 0.3276 | 0.6514 | 0.0000 | 0.486 |
| 61 | 4.53 | 0.1394 | 0.4167 | 0.8360 | 0.0000 | 0.382 |
| 62 | 4.54 | 0.0802 | 0.2355 | 0.4712 | 0.0000 | 0.676 |
| 63 | 4.58 | 0.1184 | 0.3634 | 0.7319 | 0.0000 | 0.438 |
| 64 | 4.71 | 0.1201 | 0.4944 | 1.0302 | 0.0000 | 0.322 |
| 65 | 4.72 | 0.1267 | 0.5169 | 1.0762 | 0.0000 | 0.308 |
| 66 | 4.87 | 0.1081 | 0.3629 | 0.7396 | 0.0000 | 0.438 |
| 67 | 5.36 | 0.0371 | 0.1251 | 0.2562 | 0.0005 | 1.27 |
| 68 | 5.70 | 0.0445 | 0.1616 | 0.3334 | 0.0000 | 0.985 |
| 69 | 5.96 | 0.1052 | 0.3194 | 0.6420 | 0.0006 | 0.497 |
| 70 | 6.01 | 0.1310 | 0.3840 | 0.7683 | 0.0000 | 0.414 |
| 71 | 6.50 | 0.0839 | 0.2491 | 0.4992 | 0.0000 | 0.639 |
| 72 | 7.34 | 0.0170 | 0.0601 | 0.1226 | 0.0000 | 2.65 |
| 73 | 7.39 | 0.0188 | 0.0643 | 0.1308 | 0.0055 | 2.28 |
| 74 | 7.41 | 0.0196 | 0.0676 | 0.1375 | 0.0035 | 2.24 |
| 75 | 7.49 | 0.0215 | 0.0717 | 0.1454 | 0.0063 | 2.04 |
| 76 | 7.50 | 0.0271 | 0.0893 | 0.1810 | 0.0065 | 1.66 |
| 77 | 7.52 | 0.0246 | 0.0806 | 0.1632 | 0.0057 | 1.84 |
| 78 | 7.57 | 0.0291 | 0.0915 | 0.1844 | 0.0055 | 1.64 |
| 79 | 7.58 | 0.0233 | 0.0743 | 0.1503 | 0.0030 | 2.06 |
| 80 | 7.61 | 0.0355 | 0.1058 | 0.2122 | 0.0059 | 1.42 |
| 81 | 7.77 | 0.0376 | 0.1094 | 0.2187 | 0.0040 | 1.40 |
| 82 | 7.86 | 0.0249 | 0.0837 | 0.1699 | 0.0043 | 1.81 |
| 83 | 7.91 | 0.0360 | 0.1092 | 0.2195 | 0.0046 | 1.40 |
| 84 | 7.99 | 0.0384 | 0.1132 | 0.2267 | 0.0045 | 1.35 |
| 85 | 8.05 | 0.0324 | 0.0910 | 0.1812 | 0.0012 | 1.73 |
| 86 | 8.09 | 0.0334 | 0.0967 | 0.1934 | 0.0031 | 1.59 |
| 87 | 8.15 | 0.0344 | 0.0976 | 0.1944 | 0.0036 | 1.57 |
| 88 | 8.16 | 0.0296 | 0.0852 | 0.1703 | 0.0059 | 1.75 |
| 89 | 8.25 | 0.0170 | 0.0494 | 0.0987 | 0.0040 | 2.98 |
| 90 | 8.35 | 0.1119 | 0.3344 | 0.6740 | 0.0000 | 0.476 |
| 91 | 9.27 | 0.0535 | 0.1374 | 0.2713 | 0.0000 | 1.16 |
| 92 | 9.33 | 0.0394 | 0.0978 | 0.1916 | 0.0000 | 1.63 |
| 93 | 9.34 | 0.0986 | 0.2807 | 0.5672 | 0.0000 | 0.567 |
| 94 | 9.37 | 0.0999 | 0.2373 | 0.4621 | 0.0000 | 0.671 |
| 95 | 9.40 | 0.0584 | 0.1412 | 0.2754 | 0.0000 | 1.13 |
| 96 | 9.42 | 0.1054 | 0.2576 | 0.5054 | 0.0000 | 0.618 |
| 97 | 9.44 | 0.0916 | 0.2230 | 0.4373 | 0.0000 | 0.714 |
| 98 | 9.45 | 0.0683 | 0.1634 | 0.3183 | 0.0000 | 0.974 |
| 99 | 9.46 | 0.0520 | 0.1277 | 0.2495 | 0.0000 | 1.25 |
| 100 | 9.47 | 0.0417 | 0.1013 | 0.1976 | 0.0000 | 1.57 |
| 101 | 9.47 | 0.0513 | 0.1368 | 0.2728 | 0.0000 | 1.16 |
| 102 | 9.51 | 0.0647 | 0.1555 | 0.3033 | 0.0000 | 1.02 |
| 103 | 9.53 | 0.0749 | 0.1778 | 0.3460 | 0.0000 | 0.895 |
| 104 | 9.54 | 0.0605 | 0.1443 | 0.2809 | 0.0000 | 1.10 |
| 105 | 9.54 | 0.0651 | 0.1601 | 0.3132 | 0.0000 | 0.994 |
| 106 | 9.57 | 0.1034 | 0.2421 | 0.4702 | 0.0000 | 0.657 |
| 107 | 9.57 | 0.0378 | 0.0955 | 0.1872 | 0.0000 | 1.67 |
| 108 | 9.64 | 0.0981 | 0.2319 | 0.4512 | 0.0000 | 0.686 |
| 109 | 9.72 | 0.0422 | 0.1050 | 0.2053 | 0.0000 | 1.52 |
| 110 | 10.53 | 0.1427 | 0.3723 | 0.7368 | 0.0001 | 0.427 |
| 111 | 10.96 | 0.1133 | 0.3151 | 0.6365 | 0.0000 | 0.505 |
| 112 | 11.92 | 0.1673 | 0.3974 | 0.7749 | 0.0000 | 0.401 |
| 113 | 13.79 | 0.0917 | 0.2836 | 0.5734 | 0.0001 | 0.561 |
| 114 | 14.93 | 0.0926 | 0.1912 | 0.3621 | 0.0000 | 0.832 |
| 115 | 15.17 | 0.0902 | 0.2016 | 0.3866 | 0.0002 | 0.789 |
| 116 | 15.84 | 0.1254 | 0.2935 | 0.5678 | 0.0001 | 0.542 |
| 117 | 19.33 | 0.0212 | 0.1025 | 0.2248 | 0.0000 | 1.55 |
| 118 | 19.35 | 0.0186 | 0.0891 | 0.1951 | 0.0002 | 1.78 |
| 119 | 19.46 | 0.0170 | 0.0939 | 0.2088 | 0.0000 | 1.70 |
| 120 | 19.46 | 0.0181 | 0.1000 | 0.2224 | 0.0000 | 1.59 |
| 121 | 19.47 | 0.0206 | 0.1165 | 0.2603 | 0.0000 | 1.37 |
| 122 | 19.53 | 0.0224 | 0.1197 | 0.2652 | 0.0000 | 1.33 |
| 123 | 19.55 | 0.0202 | 0.1140 | 0.2544 | 0.0000 | 1.40 |
| 124 | 19.56 | 0.0219 | 0.1187 | 0.2633 | 0.0000 | 1.34 |
| 125 | 19.58 | 0.0219 | 0.1188 | 0.2636 | 0.0000 | 1.34 |
| 126 | 19.63 | 0.0190 | 0.0881 | 0.1911 | 0.0000 | 1.81 |
| 127 | 19.63 | 0.0190 | 0.0948 | 0.2078 | 0.0000 | 1.68 |
| 128 | 19.77 | 0.0163 | 0.0670 | 0.1426 | 0.0000 | 2.37 |
| 129 | 19.79 | 0.0126 | 0.0447 | 0.0931 | 0.0003 | 3.54 |
| 130 | 19.94 | 0.0186 | 0.0504 | 0.1005 | 0.0015 | 3.06 |
| 131 | 20.46 | 0.0916 | 0.1497 | 0.2685 | 0.0000 | 1.06 |
| 132 | 20.88 | 0.0143 | 0.0390 | 0.0772 | 0.0008 | 3.99 |
| 133 | 21.14 | 0.0336 | 0.0978 | 0.1956 | 0.0041 | 1.56 |
| 134 | 21.20 | 0.0420 | 0.1214 | 0.2428 | 0.0102 | 1.21 |
| 135 | 21.30 | 0.0335 | 0.0959 | 0.1913 | 0.0132 | 1.46 |
| 136 | 21.40 | 0.0362 | 0.0983 | 0.1942 | 0.0269 | 1.27 |
| 137 | 21.44 | 0.0344 | 0.0979 | 0.1951 | 0.0244 | 1.30 |
| 138 | 21.50 | 0.0379 | 0.1010 | 0.1988 | 0.0223 | 1.29 |
| 139 | 21.56 | 0.0345 | 0.0946 | 0.1872 | 0.0191 | 1.40 |
| 140 | 21.60 | 0.0378 | 0.1009 | 0.1987 | 0.0216 | 1.30 |
| 141 | 21.65 | 0.0362 | 0.0929 | 0.1814 | 0.0150 | 1.48 |
| 142 | 21.65 | 0.0280 | 0.0717 | 0.1400 | 0.0181 | 1.77 |
| 143 | 21.90 | 0.0367 | 0.0883 | 0.1702 | 0.0136 | 1.56 |
| 144 | 22.28 | 0.0334 | 0.0814 | 0.1571 | 0.0076 | 1.79 |
| 145 | 22.41 | 0.0134 | 0.0359 | 0.0704 | 0.0005 | 4.38 |
| 146 | 22.42 | 0.0025 | 0.0071 | 0.0142 | 0.0001 | 22.1 |
| 147 | 22.42 | 0.0027 | 0.0078 | 0.0155 | 0.0001 | 20.2 |
| 148 | 22.44 | 0.0038 | 0.0102 | 0.0201 | 0.0001 | 15.5 |
| 149 | 22.45 | 0.0088 | 0.0232 | 0.0454 | 0.0017 | 6.39 |
| 150 | 22.48 | 0.0055 | 0.0145 | 0.0285 | 0.0000 | 10.9 |
| 151 | 22.55 | 0.0126 | 0.0318 | 0.0618 | 0.0109 | 3.72 |
| 152 | 23.06 | 0.0576 | 0.1227 | 0.2300 | 0.0164 | 1.14 |
| 153 | 23.08 | 0.0510 | 0.1110 | 0.2091 | 0.0084 | 1.33 |
| 154 | 23.50 | 0.2648 | 0.5027 | 0.9174 | 0.0230 | 0.303 |
| 155 | 23.54 | 0.2449 | 0.4658 | 0.8504 | 0.0236 | 0.325 |
| 156 | 23.81 | 0.3888 | 0.7166 | 1.2981 | 0.0102 | 0.219 |

Over the whole mesh at 300 K, with the branches numbered by frequency and the means weighted by heat capacity:

| Branch | Mean THz | Heat capacity (kJ/(m³ K)) | Mean speed (km/s) | Mean width (THz) | Particle conductivity (mW/(m K)) |
| --- | --- | --- | --- | --- | --- |
| 1 | 0.68 | 15.3 | 3.035 | 0.1682 | 165.3 |
| 2 | 0.77 | 18.1 | 1.618 | 0.1428 | 32.8 |
| 3 | 0.83 | 18.8 | 1.334 | 0.1495 | 31.1 |
| 4 | 0.91 | 18.9 | 1.060 | 0.1737 | 11.8 |
| 5 | 0.99 | 18.9 | 0.884 | 0.2166 | 8.4 |
| 6 | 1.06 | 18.9 | 0.797 | 0.2220 | 4.3 |
| 7 | 1.11 | 18.9 | 0.799 | 0.2176 | 5.0 |
| 8 | 1.16 | 18.9 | 0.724 | 0.2247 | 3.2 |
| 9 | 1.21 | 18.9 | 0.733 | 0.2074 | 3.9 |
| 10 | 1.25 | 18.9 | 0.595 | 0.2094 | 2.3 |
| 11 | 1.30 | 18.9 | 0.701 | 0.2088 | 3.6 |
| 12 | 1.34 | 18.9 | 0.605 | 0.1949 | 2.8 |
| 13 | 1.39 | 18.9 | 0.620 | 0.2005 | 4.0 |
| 14 | 1.44 | 18.9 | 0.469 | 0.2112 | 1.4 |
| 15 | 1.49 | 18.9 | 0.557 | 0.2069 | 2.5 |
| 16 | 1.53 | 18.9 | 0.394 | 0.1869 | 1.1 |
| 17 | 1.57 | 18.9 | 0.393 | 0.1895 | 1.4 |
| 18 | 1.61 | 18.9 | 0.391 | 0.1996 | 1.3 |
| 19 | 1.66 | 18.8 | 0.425 | 0.1972 | 1.6 |
| 20 | 1.70 | 18.8 | 0.359 | 0.2054 | 0.9 |
| 21 | 1.74 | 18.8 | 0.354 | 0.2299 | 0.8 |
| 22 | 1.79 | 18.8 | 0.398 | 0.2304 | 1.0 |
| 23 | 1.83 | 18.8 | 0.305 | 0.2404 | 0.5 |
| 24 | 1.87 | 18.8 | 0.320 | 0.2417 | 0.6 |
| 25 | 1.92 | 18.8 | 0.368 | 0.2503 | 0.8 |
| 26 | 1.97 | 18.8 | 0.257 | 0.2700 | 0.3 |
| 27 | 2.00 | 18.8 | 0.282 | 0.2840 | 0.3 |
| 28 | 2.04 | 18.8 | 0.231 | 0.3101 | 0.2 |
| 29 | 2.08 | 18.8 | 0.312 | 0.3012 | 0.4 |
| 30 | 2.13 | 18.8 | 0.293 | 0.3031 | 0.3 |
| 31 | 2.19 | 18.8 | 0.258 | 0.3054 | 0.3 |
| 32 | 2.24 | 18.8 | 0.240 | 0.3262 | 0.2 |
| 33 | 2.29 | 18.7 | 0.186 | 0.3472 | 0.1 |
| 34 | 2.33 | 18.7 | 0.175 | 0.3646 | 0.1 |
| 35 | 2.37 | 18.7 | 0.158 | 0.4041 | 0.1 |
| 36 | 2.43 | 18.7 | 0.204 | 0.3946 | 0.2 |
| 37 | 2.51 | 18.7 | 0.161 | 0.3972 | 0.1 |
| 38 | 2.54 | 18.7 | 0.160 | 0.4013 | 0.1 |
| 39 | 2.57 | 18.7 | 0.145 | 0.4240 | 0.1 |
| 40 | 2.61 | 18.7 | 0.168 | 0.4926 | 0.1 |
| 41 | 3.21 | 18.5 | 0.161 | 0.3486 | 0.1 |
| 42 | 3.34 | 18.5 | 0.155 | 0.3717 | 0.1 |
| 43 | 3.55 | 18.5 | 0.126 | 0.2509 | 0.1 |
| 44 | 3.63 | 18.4 | 0.185 | 0.2558 | 0.2 |
| 45 | 3.73 | 18.4 | 0.184 | 0.3062 | 0.1 |
| 46 | 3.93 | 18.3 | 0.198 | 0.2311 | 0.2 |
| 47 | 4.00 | 18.3 | 0.182 | 0.2227 | 0.2 |
| 48 | 4.04 | 18.3 | 0.170 | 0.2236 | 0.2 |
| 49 | 4.06 | 18.3 | 0.172 | 0.2358 | 0.1 |
| 50 | 4.10 | 18.3 | 0.190 | 0.2456 | 0.2 |
| 51 | 4.13 | 18.3 | 0.194 | 0.2584 | 0.2 |
| 52 | 4.17 | 18.3 | 0.191 | 0.2829 | 0.2 |
| 53 | 4.20 | 18.3 | 0.217 | 0.2990 | 0.2 |
| 54 | 4.23 | 18.2 | 0.209 | 0.2997 | 0.2 |
| 55 | 4.27 | 18.2 | 0.192 | 0.2945 | 0.1 |
| 56 | 4.31 | 18.2 | 0.151 | 0.3065 | 0.1 |
| 57 | 4.34 | 18.2 | 0.138 | 0.3127 | 0.1 |
| 58 | 4.37 | 18.2 | 0.188 | 0.3059 | 0.1 |
| 59 | 4.42 | 18.2 | 0.186 | 0.3086 | 0.1 |
| 60 | 4.45 | 18.2 | 0.200 | 0.3336 | 0.1 |
| 61 | 4.48 | 18.2 | 0.164 | 0.3553 | 0.1 |
| 62 | 4.50 | 18.2 | 0.170 | 0.3430 | 0.1 |
| 63 | 4.55 | 18.1 | 0.209 | 0.3265 | 0.2 |
| 64 | 4.62 | 18.1 | 0.206 | 0.4083 | 0.1 |
| 65 | 4.68 | 18.1 | 0.162 | 0.5402 | 0.1 |
| 66 | 4.88 | 18.0 | 0.392 | 0.4579 | 0.5 |
| 67 | 5.18 | 17.9 | 0.316 | 0.2580 | 0.8 |
| 68 | 5.40 | 17.8 | 0.559 | 0.2345 | 1.6 |
| 69 | 5.97 | 17.6 | 0.126 | 0.3565 | 0.1 |
| 70 | 6.12 | 17.5 | 0.340 | 0.2978 | 0.4 |
| 71 | 6.95 | 17.1 | 0.786 | 0.2288 | 2.9 |
| 72 | 7.41 | 16.9 | 0.246 | 0.0834 | 0.8 |
| 73 | 7.48 | 16.8 | 0.205 | 0.0848 | 0.5 |
| 74 | 7.53 | 16.8 | 0.236 | 0.0847 | 0.8 |
| 75 | 7.57 | 16.8 | 0.278 | 0.0859 | 1.0 |
| 76 | 7.61 | 16.8 | 0.300 | 0.0924 | 1.1 |
| 77 | 7.66 | 16.8 | 0.298 | 0.0954 | 1.0 |
| 78 | 7.69 | 16.7 | 0.288 | 0.1074 | 0.9 |
| 79 | 7.73 | 16.7 | 0.305 | 0.1057 | 1.0 |
| 80 | 7.78 | 16.7 | 0.297 | 0.1076 | 1.0 |
| 81 | 7.83 | 16.7 | 0.292 | 0.1041 | 0.9 |
| 82 | 7.88 | 16.6 | 0.266 | 0.1106 | 1.0 |
| 83 | 7.92 | 16.6 | 0.282 | 0.1075 | 0.8 |
| 84 | 7.98 | 16.6 | 0.224 | 0.1163 | 0.7 |
| 85 | 8.08 | 16.5 | 0.287 | 0.0927 | 1.2 |
| 86 | 8.12 | 16.5 | 0.262 | 0.0931 | 0.8 |
| 87 | 8.15 | 16.5 | 0.228 | 0.0884 | 0.7 |
| 88 | 8.19 | 16.5 | 0.214 | 0.0959 | 0.5 |
| 89 | 8.21 | 16.4 | 0.200 | 0.0927 | 0.5 |
| 90 | 8.26 | 16.4 | 0.301 | 0.1747 | 0.6 |
| 91 | 9.29 | 15.8 | 0.109 | 0.1429 | 0.1 |
| 92 | 9.31 | 15.8 | 0.123 | 0.1480 | 0.1 |
| 93 | 9.34 | 15.8 | 0.107 | 0.1626 | 0.1 |
| 94 | 9.35 | 15.8 | 0.125 | 0.1701 | 0.1 |
| 95 | 9.37 | 15.8 | 0.136 | 0.2438 | 0.1 |
| 96 | 9.39 | 15.8 | 0.132 | 0.2798 | 0.1 |
| 97 | 9.41 | 15.7 | 0.110 | 0.3409 | 0.1 |
| 98 | 9.43 | 15.7 | 0.111 | 0.2330 | 0.1 |
| 99 | 9.44 | 15.7 | 0.112 | 0.1963 | 0.1 |
| 100 | 9.46 | 15.7 | 0.096 | 0.1875 | 0.1 |
| 101 | 9.48 | 15.7 | 0.079 | 0.1507 | 0.0 |
| 102 | 9.50 | 15.7 | 0.092 | 0.1573 | 0.1 |
| 103 | 9.52 | 15.7 | 0.082 | 0.1601 | 0.0 |
| 104 | 9.54 | 15.7 | 0.079 | 0.1546 | 0.0 |
| 105 | 9.56 | 15.7 | 0.079 | 0.1559 | 0.0 |
| 106 | 9.58 | 15.6 | 0.084 | 0.1366 | 0.1 |
| 107 | 9.61 | 15.6 | 0.093 | 0.1402 | 0.1 |
| 108 | 9.64 | 15.6 | 0.139 | 0.1629 | 0.1 |
| 109 | 9.87 | 15.5 | 0.485 | 0.2343 | 1.1 |
| 110 | 10.46 | 15.1 | 0.384 | 0.3196 | 0.4 |
| 111 | 11.23 | 14.6 | 0.582 | 0.3138 | 1.0 |
| 112 | 11.82 | 14.2 | 0.276 | 0.2841 | 0.3 |
| 113 | 14.30 | 12.5 | 0.968 | 0.2796 | 2.5 |
| 114 | 14.92 | 12.0 | 0.378 | 0.2108 | 0.5 |
| 115 | 15.21 | 11.8 | 0.490 | 0.1970 | 1.1 |
| 116 | 15.75 | 11.5 | 0.506 | 0.2379 | 0.7 |
| 117 | 19.36 | 9.0 | 0.079 | 0.1052 | 0.0 |
| 118 | 19.39 | 9.0 | 0.101 | 0.0975 | 0.1 |
| 119 | 19.46 | 8.9 | 0.078 | 0.1036 | 0.0 |
| 120 | 19.48 | 8.9 | 0.103 | 0.1036 | 0.1 |
| 121 | 19.50 | 8.9 | 0.113 | 0.1083 | 0.1 |
| 122 | 19.53 | 8.9 | 0.122 | 0.1094 | 0.1 |
| 123 | 19.56 | 8.9 | 0.174 | 0.1068 | 0.2 |
| 124 | 19.59 | 8.9 | 0.213 | 0.1067 | 0.3 |
| 125 | 19.63 | 8.8 | 0.220 | 0.0980 | 0.3 |
| 126 | 19.67 | 8.8 | 0.227 | 0.0913 | 0.3 |
| 127 | 19.71 | 8.8 | 0.288 | 0.0843 | 0.6 |
| 128 | 19.76 | 8.8 | 0.289 | 0.0766 | 0.6 |
| 129 | 19.89 | 8.7 | 0.265 | 0.0577 | 0.6 |
| 130 | 19.99 | 8.6 | 0.323 | 0.0604 | 1.0 |
| 131 | 20.52 | 8.3 | 0.210 | 0.1130 | 0.3 |
| 132 | 20.80 | 8.1 | 0.264 | 0.0467 | 0.7 |
| 133 | 21.27 | 7.8 | 0.364 | 0.1194 | 0.6 |
| 134 | 21.34 | 7.8 | 0.404 | 0.1219 | 0.7 |
| 135 | 21.41 | 7.7 | 0.468 | 0.1205 | 0.9 |
| 136 | 21.48 | 7.7 | 0.546 | 0.1169 | 1.2 |
| 137 | 21.55 | 7.7 | 0.565 | 0.1154 | 1.3 |
| 138 | 21.61 | 7.6 | 0.635 | 0.1131 | 1.7 |
| 139 | 21.70 | 7.6 | 0.632 | 0.1101 | 1.8 |
| 140 | 21.79 | 7.5 | 0.697 | 0.1079 | 2.2 |
| 141 | 21.89 | 7.5 | 0.812 | 0.1103 | 2.8 |
| 142 | 21.99 | 7.4 | 0.783 | 0.1089 | 2.7 |
| 143 | 22.17 | 7.3 | 0.870 | 0.0935 | 4.3 |
| 144 | 22.38 | 7.2 | 0.294 | 0.0397 | 1.7 |
| 145 | 22.41 | 7.1 | 0.093 | 0.0208 | 0.3 |
| 146 | 22.42 | 7.1 | 0.096 | 0.0141 | 0.4 |
| 147 | 22.43 | 7.1 | 0.088 | 0.0146 | 0.3 |
| 148 | 22.44 | 7.1 | 0.079 | 0.0141 | 0.2 |
| 149 | 22.45 | 7.1 | 0.113 | 0.0149 | 0.4 |
| 150 | 22.59 | 7.0 | 0.721 | 0.0583 | 5.0 |
| 151 | 22.81 | 6.9 | 0.699 | 0.0909 | 3.2 |
| 152 | 23.04 | 6.8 | 1.005 | 0.1148 | 4.6 |
| 153 | 23.24 | 6.7 | 1.066 | 0.1747 | 3.9 |
| 154 | 23.38 | 6.6 | 0.985 | 0.2760 | 2.3 |
| 155 | 23.54 | 6.5 | 0.970 | 0.4294 | 1.2 |
| 156 | 23.72 | 6.4 | 0.868 | 0.7236 | 0.5 |

The heat capacity comes to 2.33 MJ/(m³ K), and the last column to 0.379 W/(m K). The mean mode moves at 0.35 km/s and has a width of 0.22 THz, against a mean spacing between branches of 24.09/156 = 0.15 THz. Weighted by the particle conductivity, the median speed is 3.31 km/s, the median lifetime 1.5 ps and the median mean free path 4.8 nm.

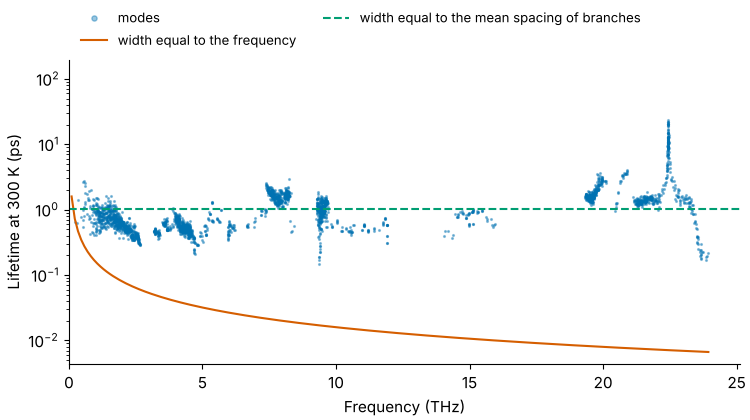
The lifetimes at 300 K of 2,500 modes of S1, picked at random from the mesh's distinct wave vectors. Modes below the dashed line overlap their neighbours, as do some above it where branches crowd. Below the solid line a mode would hardly oscillate, and 1 of those drawn lies there.

#### The conductivity

Conductivities are in W/(m K). x, y and z are the Cartesian axes in which the conventional cell's unit vectors are a = (1.000, 0.000, 0.000), b = (−0.282, 0.959, 0.000), c = (−0.148, −0.063, 0.987).

| T (K) | xx | yy | zz | yz | xz | xy | Mean as particles | Mean between branches | Mean in total | Width ÷ frequency, capped at 100%, mean by heat capacity |
| --- | --- | --- | --- | --- | --- | --- | --- | --- | --- | --- |
| 50 | 1.621 | 1.343 | 3.387 | 0.958 | −0.527 | −0.283 | 1.970 | 0.146 | 2.117 | 2.1% |
| 100 | 0.968 | 0.814 | 1.732 | 0.441 | −0.230 | −0.119 | 0.950 | 0.221 | 1.171 | 3.5% |
| 150 | 0.796 | 0.675 | 1.268 | 0.290 | −0.146 | −0.073 | 0.651 | 0.262 | 0.913 | 4.6% |
| 200 | 0.729 | 0.626 | 1.061 | 0.216 | −0.107 | −0.052 | 0.512 | 0.293 | 0.805 | 5.6% |
| 300 | 0.684 | 0.605 | 0.881 | 0.144 | −0.068 | −0.031 | 0.379 | 0.344 | 0.723 | 7.4% |
| 400 | 0.665 | 0.602 | 0.802 | 0.108 | −0.050 | −0.021 | 0.307 | 0.383 | 0.689 | 9.2% |
| 500 | 0.654 | 0.601 | 0.758 | 0.086 | −0.039 | −0.015 | 0.258 | 0.414 | 0.671 | 11.0% |
| 600 | 0.648 | 0.603 | 0.732 | 0.072 | −0.031 | −0.012 | 0.222 | 0.440 | 0.661 | 12.9% |
| 750 | 0.648 | 0.611 | 0.713 | 0.058 | −0.024 | −0.008 | 0.183 | 0.475 | 0.657 | 15.7% |
| 900 | 0.655 | 0.623 | 0.707 | 0.048 | −0.019 | −0.006 | 0.155 | 0.507 | 0.662 | 18.6% |

At 300 K the principal values are 0.543, 0.663 and 0.963, and the terms between branches give 48% of the mean. From 300 to 600 K the mean goes as T to the power −0.13, where particles with a classical heat capacity would give −1. The value at 50 K hangs on few modes, and is the least sure.

With the heat capacity C, the mean conductivity gives the diffusivity κ/C, which sets how fast a change of temperature spreads, and the effusivity √(κC), which sets how much heat a surface takes up.

| T (K) | κ (W/(m K)) | C (MJ/(m³ K)) | Diffusivity (mm²/s) | Effusivity (W √s/(m² K)) |
| --- | --- | --- | --- | --- |
| 100 | 1.17 | 1.34 | 0.877 | 1250 |
| 300 | 0.723 | 2.33 | 0.310 | 1300 |
| 600 | 0.661 | 2.75 | 0.241 | 1350 |

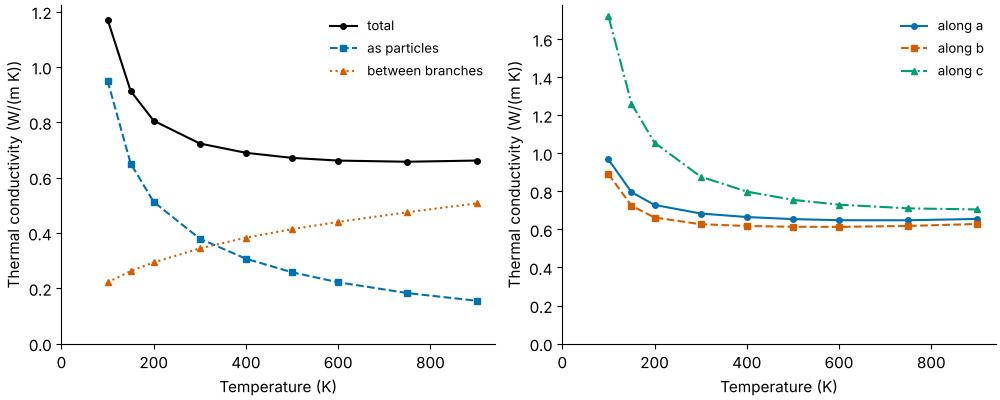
The lattice's thermal conductivity of S1, from the first run (on a mesh, with Lorentzian lines), as the mean over directions with its two parts (left), and in total along the conventional cell's axes (right).

#### Which phonons carry it

| Frequency (THz) | Particle conductivity at 300 K (mW/(m K)) |
| --- | --- |
| 0.00 to 1.20 | 267.3 |
| 1.20 to 2.41 | 27.3 |
| 2.41 to 3.61 | 0.7 |
| 3.61 to 4.82 | 3.3 |
| 4.82 to 6.02 | 2.7 |
| 6.02 to 7.22 | 3.1 |
| 7.22 to 8.43 | 16.1 |
| 8.43 to 9.63 | 1.2 |
| 9.63 to 10.84 | 1.7 |
| 10.84 to 12.04 | 1.4 |
| 12.04 to 13.24 | 0.0 |
| 13.24 to 14.45 | 1.8 |
| 14.45 to 15.65 | 2.6 |
| 15.65 to 16.86 | 0.4 |
| 16.86 to 18.06 | 0.0 |
| 18.06 to 19.26 | 0.0 |
| 19.26 to 20.47 | 4.2 |
| 20.47 to 21.67 | 7.9 |
| 21.67 to 22.88 | 24.9 |
| 22.88 to 24.08 | 12.4 |

| Mean free path up to (nm) | Share of the particle conductivity |
| --- | --- |
| 0.12 | 0.7% |
| 0.24 | 2.7% |
| 0.48 | 7.9% |
| 0.96 | 19.9% |
| 1.9 | 33.7% |
| 3.9 | 45.0% |
| 7.7 | 60.8% |
| 15 | 65.5% |
| 31 | 75.7% |

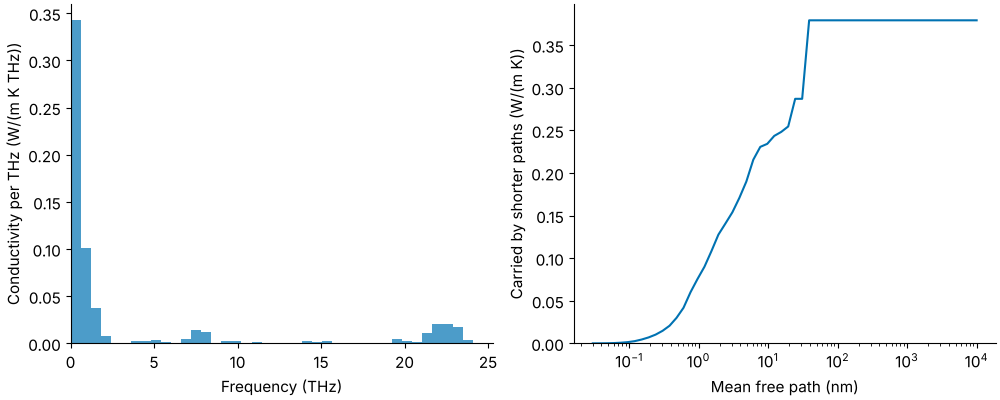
Which phonons of S1 carry the particle part of the conductivity at 300 K, by frequency (left) and accumulated over mean free path (right). Half of it comes from under 0.5 THz, and half from paths shorter than 4.8 nm.

Walls a distance L apart add a rate of about v/L to each mode. This is the mean conductivity with them, taking the terms between branches as unchanged, beside that of an isotopically pure crystal.

| T (K) | Large crystal | L = 10 nm | L = 30 nm | L = 100 nm | L = 1,000 nm | No isotopes |
| --- | --- | --- | --- | --- | --- | --- |
| 100 | 1.17 | 0.566 | 0.732 | 0.919 | 1.13 | 1.18 |
| 300 | 0.723 | 0.574 | 0.635 | 0.684 | 0.718 | 0.731 |
| 600 | 0.661 | 0.604 | 0.632 | 0.650 | 0.660 | 0.666 |

#### Convergence

At 300 K, as means over directions in W/(m K):

| Run | Wave vectors | Range of the constants (Å) | As particles | Between branches | Total |
| --- | --- | --- | --- | --- | --- |
| Main | 120 | 5.15 | 0.379 | 0.344 | 0.723 |
| Coarser mesh | 30 | 5.15 | 0.284 | 0.346 | 0.630 |
| Coarser mesh and shorter range | 30 | 4.22 | 0.258 | 0.349 | 0.607 |

The runs' differences give an error bar on the mean at 300 K. Where the finer mesh gives more, what a mesh misses is taken to go as its spacing.

| Source | Arithmetic | Change (W/(m K)) |
| --- | --- | --- |
| Mesh, carried on to an endless one | (0.723 − 0.630)/(∛(120/30) − 1) | 0.158 |
| Range of the constants | 0.607 − 0.630 | −0.023 |

The root of the sum of their squares is 0.160 W/(m K).

A finite mesh misses the longest sound waves, and relaxation times treat collisions that keep the crystal momentum as if they resisted the flow. Both tend to make the value too low, and leaving out four-phonon scattering and defects makes it too high.

### The polymorph's values

At 300 K the mean is 0.72 ± 0.16 W/(m K). That bar is the mean's alone, and covers the mesh and the range of the third-order constants, but those constants weren't tested against DFT for S1. It doesn't cover the harmonic supercell's size, four-phonon scattering, the shift of frequencies with temperature or defects, which may matter more.

At 300 K S1 conducts 0.684, 0.627 and 0.877 W/(m K) along its conventional axes a, b and c. Half of its particle part comes from mean free paths under 4.8 nm, and grains of 30 nm would bring the mean down to 0.635 W/(m K).

The formula for the coherence counts beating within one layer, chain or molecular unit as flow, even where no force joins that unit to the next. So it can overstate the conductivity across weak bonds, and with it the mean, which the bar doesn't cover. In S1 a coarser mesh changes the value at 300 K by −13%, so it isn't converged to better than that. In S1 a single mode and its images carry 24% of the particle part, which a finer mesh may change. With the force constants interpolated between the supercell's own wave vectors, S1 has imaginary modes down to 0.88i THz, which are left out of any sum that meets them. At q = (−1/21, 3/7, 8/21) in the conventional cell's reciprocal axes, interpolation gives 0.88i THz, and a supercell that holds that wave vector gives 0.63 THz. So that mode is an artefact of the interpolation. False softness tends to overstate the atoms' thermal motion, and makes other values that hang on the lowest modes less sure. In S1 45% of the rms force at 300 K isn't harmonic, so its values at that temperature and above are rough. No separate long-range electric term is added to the phonons, so the splitting of longitudinal from transverse optical modes is missing at Γ and rough near it. The values are for a perfect crystal, and assume that the phase survives at each temperature.

The terms between branches here have Lorentzian lines, which overstate the pairs of modes that lie far apart in frequency. A rough test took the modes as damped oscillators instead, with 16 wave vectors, a small supercell and the widths found before. At 300 K it lowers the mean conductivity of S1 by 8%, or 11% in the worst direction. So the values with Lorentzians are probably too high by about that much, which their bars don't cover.

Further known sources of error: the Lorentzian lines, which overstate the terms between branches.

## Inelastic neutron scattering of polymorph S1

The phonons here are calculated in the learned interatomic potential that was used for the structure search.

A neutron that creates a phonon loses that phonon's energy, so the scattering at each momentum transfer Q maps the spectrum. For one mode of angular frequency ω and eigenvector e, the strength is |Σ b·exp(−Q·U·Q/2)·(Q·e)/√m|²·(n + 1)·ħ/(2ω). Σ runs over the primitive cell's N atoms, b is the natural element's coherent scattering length in pymatgen's table, U the atom's mean square displacement, m its mass and n the mode's occupation. The dynamical matrix is taken at Q with the atoms' positions in its phases, so e already holds the phase factor through which the atoms interfere. S(Q, E) is the sum of the strengths in an energy bin, averaged over the directions of Q, and divided by N and by the bin's width. Modes under 0.1 THz are left out.

### Polymorph S1

The phonons are the learned potential's, from a supercell of 2912 atoms. In each of 40 shells of Q, 0.25 1/Å thick, 100 vectors were drawn at random. The table gives S(Q, E) in thousandths of fm² per meV and atom, averaged over ranges of Q in 1/Å. Empty rows are skipped. Below the optical modes the scattering comes from few of the vectors, and is the least sure. Warming fills the low modes, but its thermal factor also weakens every one-phonon line, so the warm spectrum can lie under the cold one at high energies.

| Energy (meV) | 20 K, Q 0 to 2 | 20 K, Q 2 to 4 | 20 K, Q 4 to 6 | 20 K, Q 6 to 8 | 20 K, Q 8 to 10 | 300 K, Q 2 to 10 |
| --- | --- | --- | --- | --- | --- | --- |
| 0.0 to 2.6 | 3.2 | 22.8 | 122.8 | 154.2 | 263.2 | 385.9 |
| 2.6 to 5.2 | 10.4 | 96.0 | 274.4 | 441.7 | 539.8 | 566.9 |
| 5.2 to 7.8 | 13.8 | 138.3 | 314.7 | 536.3 | 670.2 | 445.7 |
| 7.8 to 10.4 | 6.1 | 105.3 | 251.9 | 382.9 | 486.2 | 224.6 |
| 10.4 to 13.0 | 1.2 | 27.7 | 59.4 | 92.3 | 130.8 | 50.7 |
| 13.0 to 15.5 | 2.2 | 23.1 | 55.9 | 94.9 | 120.4 | 49.3 |
| 15.5 to 18.1 | 5.1 | 57.5 | 131.6 | 225.0 | 282.4 | 77.5 |
| 18.1 to 20.7 | 4.6 | 32.2 | 73.3 | 122.7 | 161.3 | 42.9 |
| 20.7 to 23.3 | 0.7 | 5.5 | 13.4 | 21.7 | 29.1 | 10.6 |
| 23.3 to 25.9 | 0.9 | 6.0 | 13.8 | 24.3 | 33.7 | 9.6 |
| 25.9 to 28.5 | 0.2 | 0.9 | 2.6 | 4.8 | 7.4 | 2.0 |
| 28.5 to 31.1 | 0.9 | 6.1 | 13.9 | 26.8 | 35.9 | 7.4 |
| 31.1 to 33.7 | 3.7 | 24.4 | 59.0 | 104.5 | 138.5 | 25.7 |
| 33.7 to 36.3 | 1.3 | 6.3 | 16.8 | 27.8 | 38.9 | 7.3 |
| 36.3 to 38.9 | 2.2 | 9.8 | 25.2 | 44.0 | 59.8 | 8.7 |
| 38.9 to 41.5 | 6.9 | 22.6 | 57.3 | 101.1 | 130.6 | 21.0 |
| 41.5 to 44.0 | 0.2 | 2.2 | 5.5 | 9.1 | 13.1 | 3.8 |
| 44.0 to 46.6 | 0.2 | 1.1 | 2.5 | 4.9 | 7.1 | 1.9 |
| 46.6 to 49.2 | 0.3 | 1.7 | 4.7 | 7.8 | 12.0 | 3.2 |
| 49.2 to 51.8 | 0.1 | 0.3 | 0.9 | 2.1 | 3.1 | 0.7 |
| 54.4 to 57.0 | 0.0 | 0.0 | 0.0 | 0.0 | 0.1 | 0.0 |
| 57.0 to 59.6 | 0.1 | 0.7 | 1.6 | 3.1 | 3.9 | 1.1 |
| 59.6 to 62.2 | 0.3 | 1.6 | 4.7 | 7.5 | 11.5 | 2.9 |
| 62.2 to 64.8 | 0.3 | 1.6 | 4.1 | 6.9 | 9.2 | 2.5 |
| 64.8 to 67.4 | 0.2 | 0.7 | 2.1 | 3.5 | 4.5 | 1.2 |
| 77.7 to 80.3 | 0.1 | 1.7 | 4.4 | 7.3 | 10.8 | 1.7 |
| 80.3 to 82.9 | 0.8 | 11.6 | 28.6 | 45.9 | 63.2 | 10.6 |
| 82.9 to 85.5 | 0.2 | 1.2 | 3.0 | 4.9 | 7.4 | 1.4 |
| 85.5 to 88.1 | 0.3 | 1.4 | 4.1 | 5.7 | 9.6 | 1.6 |
| 88.1 to 90.7 | 1.0 | 5.7 | 14.1 | 23.4 | 37.1 | 5.4 |
| 90.7 to 93.3 | 2.2 | 5.9 | 15.9 | 29.5 | 41.1 | 6.0 |
| 93.3 to 95.9 | 0.3 | 2.2 | 5.0 | 7.4 | 10.9 | 1.8 |
| 95.9 to 98.4 | 0.4 | 2.2 | 5.0 | 7.9 | 13.5 | 1.9 |
| 98.4 to 101.0 | 0.0 | 0.3 | 0.7 | 0.9 | 1.6 | 0.2 |

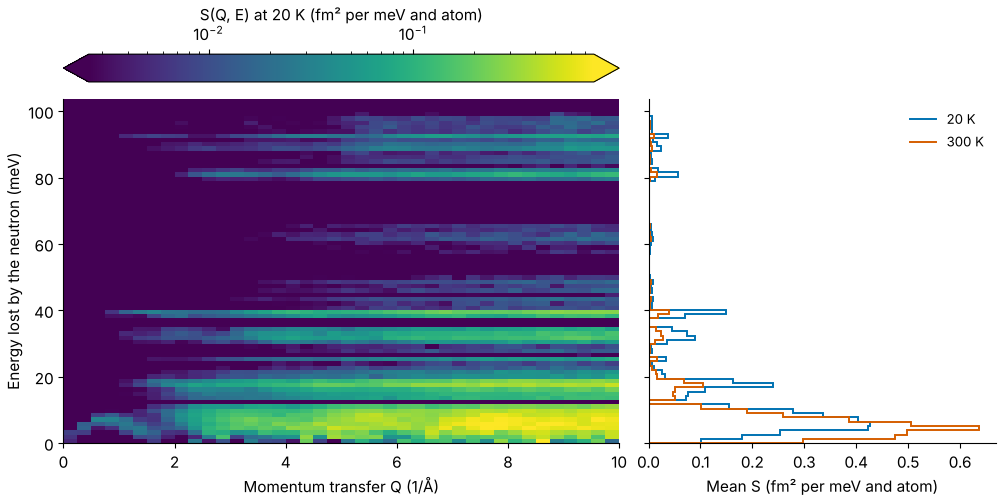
The coherent one-phonon scattering by a powder of S1 at 20 K (left, on a logarithmic scale), and its mean over Q from 2 to 10 1/Å at two temperatures (right). The speckle comes from sampling 100 vectors in each shell of Q.

These are the peaks of the mean spectrum at 20 K. A peak is a bin, 1.30 meV wide, that stands over three combined standard errors above the dip between it and any higher one. The search starts after the first bin that lies wholly above 0.1 THz, and at most the ten highest are listed.

| Energy (meV) | THz | S (fm² per meV and atom) | Standard error of S over ten batches of directions |
| --- | --- | --- | --- |
| 5.8 | 1.41 | 0.4269 | ±0.0169 |
| 17.5 | 4.23 | 0.2397 | ±0.0026 |
| 25.3 | 6.11 | 0.0331 | ±0.0006 |
| 31.7 | 7.67 | 0.0887 | ±0.0016 |
| 39.5 | 9.55 | 0.1498 | ±0.0022 |
| 43.4 | 10.49 | 0.0092 | ±0.0004 |
| 61.5 | 14.88 | 0.0087 | ±0.0002 |
| 81.0 | 19.58 | 0.0571 | ±0.0006 |
| 88.7 | 21.46 | 0.0234 | ±0.0003 |
| 92.6 | 22.40 | 0.0374 | ±0.0007 |

### Limits

As a test, six supercells were drawn from the harmonic phonons' own distribution of displacements, with zero-point motion. This is the rms force that the harmonic constants miss in them, as a share of the whole, at the first of 100, 300 and 600 K where it passes 40%. The test's supercell is smaller than the phonons', and has harmonic constants of its own. A large share need not shift an element's mean frequency much.

| T (K) | All atoms of S1 | F | Mo | Hf |
| --- | --- | --- | --- | --- |
| 300 | 45% | 52% | 32% | 35% |

The bars cover the sampling alone. Incoherent scattering, absorption, scattering by several phonons and the modes' widths are left out, as is which Q and E an instrument can reach. With the force constants interpolated between the supercell's own wave vectors, S1 has imaginary modes down to 0.88i THz, which are left out of any sum that meets them. At q = (−1/21, 3/7, 8/21) in the conventional cell's reciprocal axes, interpolation gives 0.88i THz, and a supercell that holds that wave vector gives 0.63 THz. So that mode is an artefact of the interpolation. False softness tends to overstate the atoms' thermal motion, and makes other values that hang on the lowest modes less sure. In S1 45% of the rms force at 300 K isn't harmonic, so its values at that temperature and above are rough. No separate long-range electric term is added to the phonons, so the splitting of longitudinal from transverse optical modes is missing at Γ and rough near it.

## Local structure and the atoms' vibrations of polymorph S1

The phonons here are calculated in the learned interatomic potential that was used for the structure search.

Total scattering and X-ray absorption fine structure see distances between atoms, blurred by vibration. Neighbours tend to move together, so the blur is less than their separate motions would give. For two atoms joined by the unit vector d, the mean square relative displacement is σ² = d·U₁·d + d·U₂·d − 2⟨(d·u₁)(d·u₂)⟩, where U is an atom's own mean square displacement and the last term is summed over all the phonons with their phases.

### Polymorph S1

The phonons are the learned potential's, from a supercell of 2912 atoms and a mesh of 12×8×4 wave vectors. Distances are those of its static structure, with no thermal expansion.

#### Near contacts

Each row is a set of contacts that symmetry makes equal, in the first shell of its two elements. Two elements are listed if their shortest distance is within 1.25 times the larger of their nearest-neighbour distances. A shell ends at the widest gap in their distances that begins within 1.35 times the shortest. σ² is in Å². The last column is the share of the two atoms' separate motion at 300 K that their moving together removes.

| Pair | Length (Å) | In the primitive cell | σ² at 20 K | σ² at 100 K | σ² at 200 K | σ² at 300 K | σ² at 450 K | σ² at 600 K | Correlation |
| --- | --- | --- | --- | --- | --- | --- | --- | --- | --- |
| Mo–F | 1.814 | 2 | 0.0015 | 0.0015 | 0.0015 | 0.0016 | 0.0018 | 0.0021 | 97% |
| Mo–F | 1.815 | 2 | 0.0015 | 0.0015 | 0.0015 | 0.0016 | 0.0018 | 0.0022 | 97% |
| Mo–F | 1.817 | 2 | 0.0015 | 0.0015 | 0.0015 | 0.0016 | 0.0018 | 0.0022 | 97% |
| Mo–F | 1.817 | 2 | 0.0015 | 0.0015 | 0.0015 | 0.0016 | 0.0019 | 0.0022 | 97% |
| Mo–F | 1.818 | 2 | 0.0015 | 0.0015 | 0.0015 | 0.0016 | 0.0018 | 0.0022 | 97% |
| Mo–F | 1.818 | 2 | 0.0015 | 0.0015 | 0.0015 | 0.0016 | 0.0018 | 0.0022 | 97% |
| Mo–F | 1.818 | 2 | 0.0015 | 0.0015 | 0.0015 | 0.0016 | 0.0018 | 0.0022 | 97% |
| Mo–F | 1.818 | 2 | 0.0015 | 0.0015 | 0.0015 | 0.0016 | 0.0018 | 0.0022 | 97% |
| Mo–F | 1.818 | 2 | 0.0015 | 0.0015 | 0.0015 | 0.0016 | 0.0018 | 0.0022 | 97% |
| Mo–F | 1.818 | 2 | 0.0015 | 0.0015 | 0.0015 | 0.0016 | 0.0018 | 0.0022 | 97% |
| Mo–F | 1.818 | 2 | 0.0015 | 0.0015 | 0.0015 | 0.0016 | 0.0018 | 0.0022 | 97% |
| Mo–F | 1.818 | 2 | 0.0015 | 0.0015 | 0.0015 | 0.0016 | 0.0018 | 0.0022 | 97% |
| Mo–F | 1.819 | 2 | 0.0015 | 0.0015 | 0.0015 | 0.0016 | 0.0019 | 0.0022 | 97% |
| Mo–F | 1.819 | 2 | 0.0015 | 0.0015 | 0.0015 | 0.0016 | 0.0019 | 0.0022 | 97% |
| Mo–F | 1.819 | 2 | 0.0015 | 0.0015 | 0.0015 | 0.0016 | 0.0019 | 0.0022 | 96% |
| Mo–F | 1.820 | 2 | 0.0015 | 0.0015 | 0.0015 | 0.0016 | 0.0019 | 0.0022 | 97% |
| Mo–F | 1.820 | 2 | 0.0015 | 0.0015 | 0.0016 | 0.0017 | 0.0019 | 0.0023 | 97% |
| Mo–F | 1.822 | 2 | 0.0015 | 0.0015 | 0.0016 | 0.0017 | 0.0019 | 0.0023 | 96% |
| Hf–F | 1.878 | 2 | 0.0015 | 0.0015 | 0.0015 | 0.0016 | 0.0019 | 0.0022 | 96% |
| Hf–F | 1.878 | 2 | 0.0015 | 0.0015 | 0.0015 | 0.0016 | 0.0019 | 0.0022 | 96% |
| Hf–F | 2.024 | 2 | 0.0021 | 0.0021 | 0.0023 | 0.0027 | 0.0035 | 0.0044 | 93% |
| Hf–F | 2.026 | 2 | 0.0021 | 0.0021 | 0.0023 | 0.0027 | 0.0035 | 0.0044 | 93% |
| Hf–F | 2.181 | 2 | 0.0028 | 0.0030 | 0.0037 | 0.0048 | 0.0065 | 0.0084 | 88% |
| Hf–F | 2.183 | 2 | 0.0029 | 0.0030 | 0.0038 | 0.0048 | 0.0066 | 0.0085 | 87% |

Where a shell is narrow, a measurement sees its thermal σ² and the static variance of its lengths added together. By kind, and split at any gap of over 0.2 Å, these are:

| Pair | Contacts in the primitive cell | Mean length (Å) | Static variance (Å²) | Thermal σ² at 20 K (Å²) | At 300 K | Range of lengths (Å) | Range of σ² at 300 K |
| --- | --- | --- | --- | --- | --- | --- | --- |
| Mo–F | 36 | 1.818 | 0.0000 | 0.0015 | 0.0016 | 1.814 to 1.822 | 0.0016 to 0.0017 |
| Hf–F | 12 | 2.028 | 0.0154 | 0.0021 | 0.0030 | 1.878 to 2.183 | 0.0016 to 0.0048 |

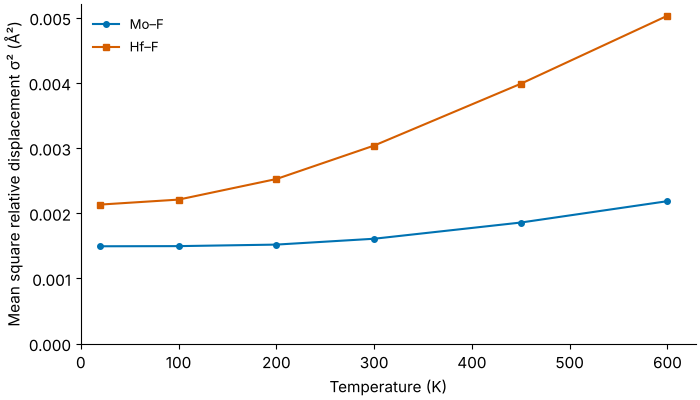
The mean σ² of each kind of near contact in S1. A stiff bond has a small value that rises slowly.

#### Pair distribution

Every pair within 13.5 Å adds a Gaussian of variance σ² at its distance. With ρᵢⱼ(r) the pairs of two elements per Å and per atom, each counted from both of its atoms, ρ the atoms per Å³ and w an element's weight, G(r) = Σ wᵢ·wⱼ·ρᵢⱼ(r)/(⟨w⟩²·r) − 4πr·ρ. Here ρ = 1/14.006. For X-rays w is taken as the atomic number, and for neutrons it is the natural element's scattering length in pymatgen's table. At 300 K, in 1/Å²:

| r (Å) | X-rays | neutrons |
| --- | --- | --- |
| 1.20 | −1.08 | −1.08 |
| 1.30 | −1.17 | −1.17 |
| 1.40 | −1.26 | −1.26 |
| 1.50 | −1.35 | −1.35 |
| 1.60 | −1.44 | −1.44 |
| 1.70 | −1.35 | −1.41 |
| 1.80 | 10.00 | 6.20 |
| 1.90 | 1.80 | 0.22 |
| 2.00 | −0.27 | −1.10 |
| 2.10 | −0.74 | −1.36 |
| 2.20 | −0.86 | −1.43 |
| 2.30 | −1.71 | −1.67 |
| 2.40 | −1.59 | −0.65 |
| 2.50 | −0.77 | 1.68 |
| 2.60 | −0.47 | 2.64 |
| 2.70 | −0.96 | 1.46 |
| 2.80 | −1.24 | 0.84 |
| 2.90 | −1.22 | 0.99 |
| 3.00 | −1.28 | 0.87 |
| 3.10 | −1.48 | 0.27 |
| 3.20 | −1.70 | −0.49 |
| 3.30 | −1.40 | −1.08 |
| 3.40 | 1.62 | −1.19 |
| 3.50 | 0.16 | −1.33 |
| 3.60 | −0.45 | −0.30 |
| 3.70 | −0.43 | −0.57 |
| 3.80 | −0.58 | −1.00 |
| 3.90 | −0.58 | −0.83 |
| 4.00 | −0.68 | −0.76 |
| 4.10 | −0.94 | −0.91 |
| 4.20 | −1.16 | −1.06 |
| 4.30 | −1.09 | −0.99 |
| 4.40 | −0.64 | −0.66 |
| 4.50 | 0.18 | −0.11 |
| 4.60 | 1.10 | 0.56 |
| 4.70 | 1.67 | 1.13 |
| 4.80 | 1.95 | 1.55 |
| 4.90 | 2.31 | 1.83 |
| 5.00 | 2.62 | 1.92 |
| 5.10 | 2.62 | 1.83 |
| 5.20 | 2.54 | 1.68 |
| 5.30 | 2.55 | 1.50 |
| 5.40 | 2.31 | 1.17 |
| 5.50 | 1.65 | 0.66 |
| 5.60 | 0.87 | 0.10 |
| 5.70 | 0.30 | −0.37 |
| 5.80 | −0.10 | −0.74 |
| 5.90 | −0.49 | −1.05 |
| 6.00 | −0.92 | −1.35 |
| 6.10 | −1.32 | −1.56 |
| 6.20 | −1.61 | −1.59 |
| 6.30 | −1.77 | −1.44 |
| 6.40 | −1.81 | −1.17 |
| 6.50 | −1.74 | −0.84 |
| 6.60 | −1.60 | −0.52 |
| 6.70 | −1.40 | −0.23 |
| 6.80 | −1.12 | 0.06 |
| 6.90 | −0.72 | 0.41 |
| 7.00 | −0.28 | 0.80 |
| 7.10 | 0.13 | 1.18 |
| 7.20 | 0.45 | 1.46 |
| 7.30 | 0.69 | 1.60 |
| 7.40 | 0.79 | 1.54 |
| 7.50 | 0.63 | 1.28 |
| 7.60 | 0.13 | 0.82 |
| 7.70 | −0.58 | 0.21 |
| 7.80 | −1.11 | −0.44 |
| 7.90 | −1.30 | −1.03 |
| 8.00 | −1.36 | −1.50 |

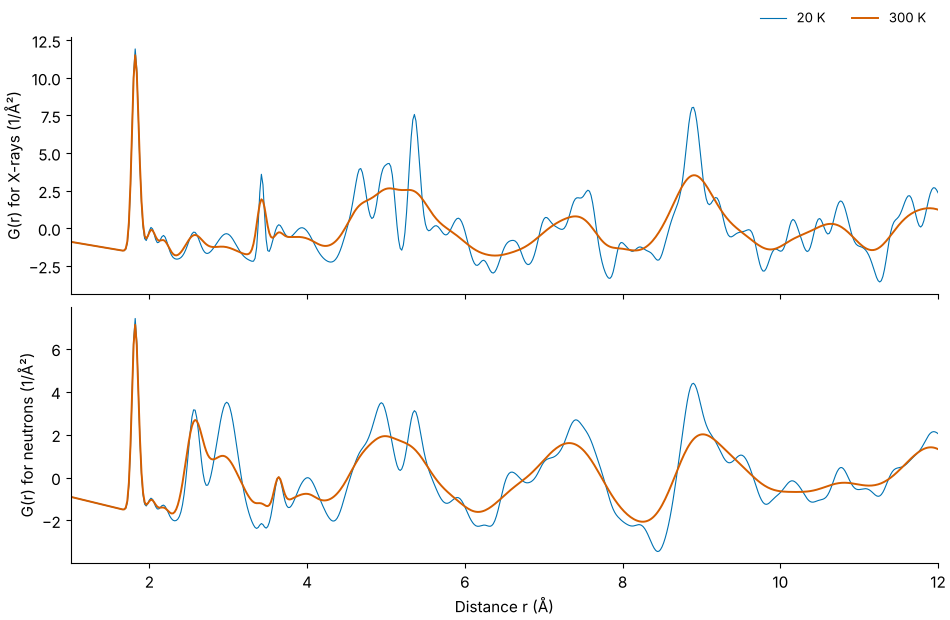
The reduced pair distribution function of S1 at 20 and 300 K, weighted for X-rays and for neutrons. The peaks' widths come from harmonic vibration alone, with no instrument's blur.

#### Kinetic energies and isotopes

An atom's kinetic energy K is half of its share of every mode's energy, and its mean force constant is its mass times its mean square angular frequency. K exceeds the classical 3kT/2 by an amount that, when hot, goes as the force constant over the mass, so among one element's sites the stiffest draws the heavy isotopes most. Modes too soft to count elsewhere are given their classical energy here. For a nominal isotope one unit heavier than the element's mean mass m, whether or not it has one, ln β = (K/kT − 3/2)/(m + 1), to first order in the mass. For the first site below at 300 K that is (50.207/25.852 − 1.5)/(19.00 + 1) = 22.11×10⁻³. Between two phases at equilibrium the difference of their 1000 ln β is the vibrational part of the fractionation, per thousand. In the heaviest elements the nucleus's size matters more.

| Element | Atoms | Nearest neighbour (Å) | K at 20 K (meV) | K at 300 K | K at 600 K | Force constant (N/m) | 1000 ln β at 300 K | At 600 K |
| --- | --- | --- | --- | --- | --- | --- | --- | --- |
| F | 2 | 1.814 | 30.906 | 50.207 | 83.893 | 199 | 22.11 | 6.13 |
| F | 2 | 1.818 | 30.580 | 50.044 | 83.795 | 196 | 21.79 | 6.03 |
| F | 2 | 1.818 | 30.540 | 50.042 | 83.795 | 196 | 21.79 | 6.03 |
| F | 2 | 1.818 | 30.632 | 50.039 | 83.790 | 195 | 21.78 | 6.03 |
| F | 2 | 1.818 | 30.601 | 50.041 | 83.791 | 196 | 21.79 | 6.03 |
| F | 2 | 1.819 | 30.603 | 50.029 | 83.782 | 195 | 21.76 | 6.02 |
| F | 2 | 1.818 | 30.546 | 50.007 | 83.771 | 195 | 21.72 | 6.01 |
| F | 2 | 1.819 | 30.318 | 49.957 | 83.745 | 194 | 21.62 | 5.99 |
| F | 2 | 1.820 | 30.607 | 49.990 | 83.757 | 194 | 21.69 | 6.00 |
| F | 2 | 1.817 | 30.630 | 50.086 | 83.820 | 196 | 21.87 | 6.06 |
| F | 2 | 1.815 | 30.860 | 50.179 | 83.876 | 198 | 22.05 | 6.11 |
| F | 2 | 2.026 | 31.433 | 48.134 | 82.487 | 151 | 18.10 | 4.77 |
| F | 2 | 1.878 | 28.103 | 48.742 | 83.056 | 172 | 19.27 | 5.32 |
| F | 2 | 1.818 | 30.490 | 50.017 | 83.781 | 195 | 21.74 | 6.02 |
| F | 2 | 2.024 | 31.439 | 48.148 | 82.496 | 152 | 18.12 | 4.78 |
| F | 2 | 1.819 | 30.624 | 50.019 | 83.775 | 195 | 21.74 | 6.01 |
| F | 2 | 1.820 | 30.854 | 49.969 | 83.736 | 194 | 21.65 | 5.98 |
| F | 2 | 1.878 | 28.268 | 48.782 | 83.075 | 173 | 19.35 | 5.34 |
| F | 2 | 1.818 | 30.511 | 50.024 | 83.784 | 195 | 21.75 | 6.02 |
| F | 2 | 1.818 | 30.680 | 50.064 | 83.804 | 196 | 21.83 | 6.04 |
| F | 2 | 1.822 | 30.568 | 49.862 | 83.675 | 192 | 21.44 | 5.92 |
| F | 2 | 1.817 | 30.658 | 50.074 | 83.812 | 196 | 21.85 | 6.05 |
| Mo | 2 | 1.818 | 27.296 | 49.513 | 83.579 | 959 | 4.28 | 1.20 |
| Mo | 2 | 1.814 | 27.328 | 49.526 | 83.586 | 960 | 4.29 | 1.20 |
| Mo | 2 | 1.815 | 27.347 | 49.520 | 83.580 | 959 | 4.29 | 1.20 |
| Hf | 2 | 1.878 | 14.558 | 42.401 | 79.505 | 567 | 0.78 | 0.21 |

### Limits

As a test, six supercells were drawn from the harmonic phonons' own distribution of displacements, with zero-point motion. This is the rms force that the harmonic constants miss in them, as a share of the whole, at the first of 100, 300 and 600 K where it passes 40%. The test's supercell is smaller than the phonons', and has harmonic constants of its own. A large share need not shift an element's mean frequency much.

| T (K) | All atoms of S1 | F | Mo | Hf |
| --- | --- | --- | --- | --- |
| 300 | 45% | 52% | 32% | 35% |

The motion is harmonic, so the peaks are symmetric. These values have no error bar of their own. With the force constants interpolated between the supercell's own wave vectors, S1 has imaginary modes down to 0.88i THz, which are left out of any sum that meets them. At q = (−1/21, 3/7, 8/21) in the conventional cell's reciprocal axes, interpolation gives 0.88i THz, and a supercell that holds that wave vector gives 0.63 THz. So that mode is an artefact of the interpolation. False softness tends to overstate the atoms' thermal motion, and makes other values that hang on the lowest modes less sure. In S1 45% of the rms force at 300 K isn't harmonic, so its values at that temperature and above are rough. No separate long-range electric term is added to the phonons, so the splitting of longitudinal from transverse optical modes is missing at Γ and rough near it.

## Optical properties of HfMo3F22 in polymorph S1

It is one ordered structure, in space group P-1.

#### Set-up

The cell has 52 atoms, and these vectors in Å, which fix the axes x, y and z and all fractional coordinates: a₁ = (5.0097, 0.0057, 0.0031); a₂ = (-2.4543, 8.3920, 0.0127); a₃ = (-2.4876, -1.0365, 16.7364). The ground state is that of r²SCAN+rVV10 in VASP, at 600 eV on a 4×2×1 mesh, with 416 valence electrons.

```
       N       E                     dE             d eps       ncg     rms          rms(c)
DAV:   1    -0.531918949168E+03   -0.53192E+03   -0.91035E+00  4144   0.171E+01    0.472E+01
DAV:   2    -0.531447338353E+03    0.47161E+00   -0.14078E+00  4880   0.961E+00    0.339E+01
DAV:   3    -0.532322987983E+03   -0.87565E+00   -0.21348E+00  4592   0.115E+01    0.670E+00
DAV:   4    -0.531345624020E+03    0.97736E+00   -0.10686E+00  4536   0.855E+00    0.255E+00
DAV:   5    -0.531374743101E+03   -0.29119E-01   -0.15020E-01  4616   0.157E+00    0.115E+00
DAV:   6    -0.531374662325E+03    0.80776E-04   -0.40110E-03  4856   0.411E-01    0.110E+00
DAV:   7    -0.531374637100E+03    0.25225E-04   -0.15443E-04  4104   0.545E-02    0.711E-01
DAV:   8    -0.531374189905E+03    0.44720E-03   -0.10427E-03  4808   0.253E-01    0.267E-01
DAV:   9    -0.531374179657E+03    0.10248E-04   -0.14290E-04  3632   0.665E-02
   1 F= -.53137418E+03 E0= -.53137418E+03  d E =-.285814E-46
```

Its density was then held while many empty bands were found on other meshes. ε₂ is the sum of the squared dipoles of all the vertical transitions at each energy, broadened by Gaussians of 0.1 eV, since tetrahedra need too much memory in so large a cell. This treats electrons and holes as independent, so it has no excitons, no local fields and no transitions that need a phonon. These are the optical run's main settings.

```
ENCUT = 600
NBANDS = 411
ISMEAR = 0
SIGMA = 0.1
METAGGA = R2SCAN
LUSE_VDW = True
BPARAM = 11.95
CPARAM = 0.0093
ICHARG = 11
LOPTICS = True
OMEGAMAX = 120
NEDOS = 12001
CSHIFT = 1e-06
```

#### Convergence

On the 4×2×1 mesh VASP's real part begins with the static tensor:

```
  frequency dependent      REAL DIELECTRIC FUNCTION (independent particle, no local field effects) density-density
     E(ev)        X           Y           Z
    0.000000    2.990342    2.983017    2.982314
```

On the 5×3×2 mesh VASP's real part begins with the static tensor:

```
  frequency dependent      REAL DIELECTRIC FUNCTION (independent particle, no local field effects) density-density
     E(ev)        X           Y           Z
    0.000000    2.990243    2.982915    2.982345
```

| Mesh | Distinct points | Bands | Complete to (eV) | Least direct gap (eV) | ε₁(0) along x | Along y | Along z | Mean |
| --- | --- | --- | --- | --- | --- | --- | --- | --- |
| 4×2×1 | 6 | 416 | 29.29 | 4.146 | 2.990 | 2.983 | 2.982 | 2.985 |
| 5×3×2 | 16 | 416 | 29.31 | 4.158 | 2.990 | 2.983 | 2.982 | 2.985 |

A run is complete up to its top band's lowest level, measured from the valence top. VASP rounds the number of bands up to suit its processors, so two meshes can have unlike numbers. The finer mesh is the one used from here on. As a check, the static limit was also summed directly from the dipoles at the mesh's points, as ε = 1 + (8π e²/V) Σ w r²/ΔE, where r² is the squared dipole as a mean over x, y and z, with e² = 14.400 eV Å, V = 704.00 Å³ and w each point's weight with its spins. That gives 2.985, against 2.985 from VASP. Up to 27 eV, where both runs are complete, this sum is 2.891 on the coarser mesh and 2.891 on the finer. The table shows how this sum and the oscillator strengths build up with the transitions' energy.

| Up to (eV) | ε₁(0) so far | Electrons' worth of strength |
| --- | --- | --- |
| 5 | 1.103 | 1.19 |
| 6 | 1.813 | 11.83 |
| 7 | 1.971 | 14.96 |
| 8 | 1.974 | 15.03 |
| 9 | 2.000 | 16.07 |
| 10 | 2.079 | 19.80 |
| 11 | 2.378 | 36.51 |
| 12 | 2.464 | 42.11 |
| 14 | 2.551 | 49.55 |
| 16 | 2.603 | 55.55 |
| 18 | 2.655 | 63.17 |
| 20 | 2.708 | 73.02 |
| 22 | 2.765 | 85.85 |
| 24 | 2.818 | 100.26 |
| 26 | 2.873 | 117.68 |
| 28 | 2.905 | 129.39 |
| 30 | 2.929 | 139.70 |
| all | 2.985 | 183.86 |

A complete set of bands would give about the cell's 416 electrons, so 232 are missing, all in transitions above 29.31 eV. One electron's strength at the energy ΔE adds (4π e² ħ²/mV)/ΔE² = 1.96 eV²/ΔE² to the static permittivity. So the permittivity here is too low, by at most 232 × 1.96/29.31² = 0.53, and by less as far as those transitions lie higher.

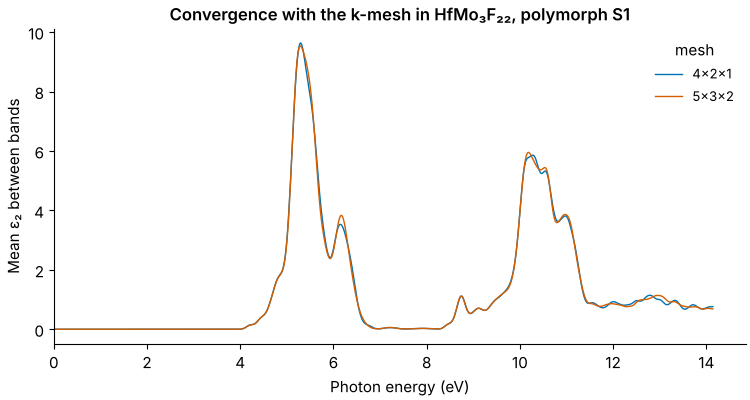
The mean ε₂ of transitions between bands on each k-mesh, as calculated, with no shift and no further smoothing.

#### The gap

The band edges were sought on the finer mesh and in a further run at the held density, at Γ and at the band edges' own points. These are VASP's levels in eV round the gap, where the edges and the least direct gap lie.

```
 k-point     1 :       0.4000    0.0000    0.0000
  band No.  band energies     occupation
    207      -2.3593      2.00000
    208      -2.3521      2.00000
    209       1.8056      0.00000
    210       1.8248      0.00000
 k-point     2 :       0.0000    0.0000    0.0000
  band No.  band energies     occupation
    207      -2.3817      2.00000
    208      -2.3713      2.00000
    209       1.7962      0.00000
    210       1.8011      0.00000
```

So r²SCAN+rVV10 has the valence top at (0.4, 0, 0) and the conduction bottom at Γ, and its gap is 1.7962 − (-2.3521) = 4.148 eV. The least direct gap is 4.158 eV, at (0.4, 0, 0).

A semilocal functional tends to make gaps too narrow, so the levels were calculated again in the hybrid HSE06. A gap needs fewer k-points than a spectrum does. It was run at 500 eV on a 3×2×1 mesh, with the band edges' own points added at no weight where the mesh lacks them. r²SCAN was run first with the same settings and no rVV10, to give the starting orbitals and a gap to compare with.

```
 k-point     5 :       0.4000    0.0000    0.0000
  band No.  band energies     occupation
    207      -2.3548      2.00000
    208      -2.3478      2.00000
    209       1.8080      0.00000
    210       1.8269      0.00000
 k-point     1 :       0.0000    0.0000    0.0000
  band No.  band energies     occupation
    207      -2.3771      2.00000
    208      -2.3665      2.00000
    209       1.7983      0.00000
    210       1.8042      0.00000
```

Its gap is 1.7983 − (-2.3478) = 4.146 eV, and its least direct gap among these few points 4.156 eV. The hybrid then took these settings and cycles.

```
ENCUT = 500
NBANDS = 240
GGA = PE
LHFCALC = True
HFSCREEN = 0.20787
PRECFOCK = Fast
```

```
       N       E                     dE             d eps       ncg     rms          rms(c)
DAV:   1    -0.395573760966E+03   -0.39557E+03   -0.72088E+00  3200   0.126E+01    0.147E+02
DAV:   2    -0.395475703409E+03    0.98058E-01   -0.60352E-01  3456   0.468E+00    0.134E+02
DAV:   3    -0.395429745531E+03    0.45958E-01   -0.15099E-01  3824   0.163E+00    0.109E+02
DAV:   4    -0.395428680181E+03    0.10654E-02   -0.34209E-02  3504   0.762E-01    0.858E+01
DAV:   5    -0.395423457967E+03    0.52222E-02   -0.10905E-02  3152   0.573E-01    0.664E+01
DAV:   6    -0.395422301834E+03    0.11561E-02   -0.33431E-03  1776   0.321E-01    0.504E+01
DAV:   7    -0.395422096678E+03    0.20516E-03   -0.24239E-03  1760   0.162E-01
   1 F= -.39542210E+03 E0= -.39542210E+03  d E =-.887054E-19
```

These are its levels at every point that was run.

```
 k-point     1 :       0.0000    0.0000    0.0000
  band No.  band energies     occupation
    207      -3.4012      2.00000
    208      -3.3895      2.00000
    209       2.1069      0.00000
    210       2.1119      0.00000
 k-point     2 :       0.3333    0.0000    0.0000
  band No.  band energies     occupation
    207      -3.3808      2.00000
    208      -3.3728      2.00000
    209       2.1305      0.00000
    210       2.1405      0.00000
 k-point     3 :       0.0000    0.5000    0.0000
  band No.  band energies     occupation
    207      -3.3913      2.00000
    208      -3.3799      2.00000
    209       2.1231      0.00000
    210       2.1370      0.00000
 k-point     4 :       0.3333    0.5000    0.0000
  band No.  band energies     occupation
    207      -3.3894      2.00000
    208      -3.3854      2.00000
    209       2.1272      0.00000
    210       2.1356      0.00000
 k-point     5 :       0.4000    0.0000    0.0000
  band No.  band energies     occupation
    207      -3.3765      2.00000
    208      -3.3693      2.00000
    209       2.1152      0.00000
    210       2.1352      0.00000
```

The valence top lies at (0.4, 0, 0) and the conduction bottom at Γ, so the gap is 2.1069 − (-3.3693) = 5.476 eV. Among these points the least direct gap is 5.484 eV, at (0.4, 0, 0). At the same settings the hybrid thus changes the gap by +1.330 eV. Those settings, with no rVV10, a lower cutoff and fewer points, take the gap from r²SCAN+rVV10's 4.148 to 4.146 eV, which no error bar here covers. Against the gap of the spectrum's own bands, HSE06's lies 5.4762 − 4.1483 = 1.3279 eV higher. Moving all their empty levels up by that puts their least direct gap at 4.158 + 1.328 = 5.49 eV.

For an error bar both were run again on a 2×1×1 mesh. First r²SCAN, then HSE06:

```
 k-point     2 :       0.5000    0.0000    0.0000
  band No.  band energies     occupation
    207      -2.3529      2.00000
    208      -2.3471      2.00000
    209       1.7978      0.00000
    210       1.8219      0.00000
```

```
 k-point     2 :       0.5000    0.0000    0.0000
  band No.  band energies     occupation
    207      -3.3760      2.00000
    208      -3.3696      2.00000
    209       2.1095      0.00000
    210       2.1339      0.00000
```

Here the gaps are 1.7978 − (-2.3471) = 4.145 eV and 2.1095 − (-3.3696) = 5.479 eV, so the hybrid's change is +1.334 eV. HSE06's gaps on the two meshes differ by |5.4762 − 5.4791| = 0.0029 eV.

Heavy atoms' orbitals make up part of the band edges, so r²SCAN was also run with spinors and spin–orbit coupling, self-consistently on a 3×2×1 mesh with the band edges' own points added. Without the coupling it gave edges that are already printed above. These are the edges with it, where each level holds one electron.

```
 k-point     5 :       0.4000    0.0000    0.0000
  band No.  band energies     occupation
    413      -2.3539      1.00000
    414      -2.3539      1.00000
    415      -2.3473      1.00000
    416      -2.3473      1.00000
    417       1.7693      0.00000
    418       1.7693      0.00000
    419       1.7833      0.00000
    420       1.7833      0.00000
 k-point     1 :       0.0000    0.0000    0.0000
  band No.  band energies     occupation
    413      -2.3766      1.00000
    414      -2.3766      1.00000
    415      -2.3665      1.00000
    416      -2.3665      1.00000
    417       1.7627      0.00000
    418       1.7627      0.00000
    419       1.7661      0.00000
    420       1.7661      0.00000
```

The gap goes from 1.7983 − (-2.3478) = 4.146 eV to 1.7627 − (-2.3473) = 4.110 eV, a change of -0.036 eV. Added to HSE06's gap, that gives 5.44 eV. The spectrum below leaves the coupling out.

#### Which transitions are allowed

A transition's oscillator strength along an axis is f = ΔE |r|² / (ħ²/2m), with r the dipole between its two states, read from VASP's file WAVEDER. It is added up over degenerate levels, for one spin. ħ²/2m is 3.810 eV Å². Here and below, physical constants are CODATA's. V1 is the highest filled band and C1 the lowest empty one. Here a transition counts as allowed if f reaches 0.05 along some axis, as forbidden if it stays under 0.001, and as weak in between. These are the lowest at the points of the further run, among those from at most the 11 highest filled bands to at most the 7 lowest empty ones, with r²SCAN+rVV10's own energies.

At (0.4, 0, 0):

| ΔE (eV) | From | To | r² along x, y, z (Å²) | f along x | f along y | f along z | Kind |
| --- | --- | --- | --- | --- | --- | --- | --- |
| 4.158 | V1 (F p 99%) | C1 (Mo d 73% and F p 26%) | 0.0042, 0.0062, 0.0021 | 0.0046 | 0.0067 | 0.0023 | weak |
| 4.165 | V2 (F p 99%) | C1 (Mo d 73% and F p 26%) | 0.0023, 0.0015, 0.0003 | 0.0025 | 0.0017 | 0.0003 | weak |
| 4.177 | V1 (F p 99%) | C2 (Mo d 72% and F p 27%) | 0.0003, 0.0000, 0.0002 | 0.0004 | 0.0000 | 0.0002 | forbidden |
| 4.184 | V2 (F p 99%) | C2 (Mo d 72% and F p 27%) | 0.0002, 0.0011, 0.0086 | 0.0002 | 0.0012 | 0.0095 | weak |
| 4.189 | V1 (F p 99%) | C3 (Mo d 72% and F p 27%) | 0.0052, 0.0004, 0.0000 | 0.0057 | 0.0005 | 0.0000 | weak |
| 4.195 | V1 (F p 99%) | C4 (Mo d 71% and F p 28%) | 0.0030, 0.0033, 0.0000 | 0.0033 | 0.0036 | 0.0000 | weak |
| 4.197 | V2 (F p 99%) | C3 (Mo d 72% and F p 27%) | 0.0044, 0.0009, 0.0000 | 0.0048 | 0.0010 | 0.0000 | weak |
| 4.199 | V1 (F p 99%) | C5 (Mo d 72% and F p 27%) | 0.0015, 0.0000, 0.0013 | 0.0017 | 0.0000 | 0.0014 | weak |
| 4.203 | V2 (F p 99%) | C4 (Mo d 71% and F p 28%) | 0.0006, 0.0000, 0.0004 | 0.0006 | 0.0000 | 0.0005 | forbidden |
| 4.206 | V2 (F p 99%) | C5 (Mo d 72% and F p 27%) | 0.0026, 0.0012, 0.0012 | 0.0028 | 0.0013 | 0.0013 | weak |
| 4.220 | V1 (F p 99%) | C6 (Mo d 71% and F p 28%) | 0.0003, 0.0000, 0.0006 | 0.0003 | 0.0000 | 0.0006 | forbidden |
| 4.228 | V2 (F p 99%) | C6 (Mo d 71% and F p 28%) | 0.0011, 0.0002, 0.0005 | 0.0012 | 0.0003 | 0.0005 | weak |

At Γ:

| ΔE (eV) | From | To | r² along x, y, z (Å²) | f along x | f along y | f along z | Kind |
| --- | --- | --- | --- | --- | --- | --- | --- |
| 4.168 | V1 (F p 99%) | C1 (Mo d 74% and F p 25%) | 0.0037, 0.0001, 0.0024 | 0.0041 | 0.0001 | 0.0026 | weak |
| 4.172 | V1 (F p 99%) | C2 (Mo d 73% and F p 26%) | 0.0000, 0.0000, 0.0000 | 0.0000 | 0.0000 | 0.0000 | forbidden |
| 4.178 | V2 (F p 98%) | C1 (Mo d 74% and F p 25%) | 0.0000, 0.0000, 0.0000 | 0.0000 | 0.0000 | 0.0000 | forbidden |
| 4.183 | V2 (F p 98%) | C2 (Mo d 73% and F p 26%) | 0.0014, 0.0005, 0.0009 | 0.0016 | 0.0005 | 0.0010 | weak |
| 4.193 | V1 (F p 99%) | C3 (Mo d 72% and F p 27%) | 0.0000, 0.0000, 0.0000 | 0.0000 | 0.0000 | 0.0000 | forbidden |
| 4.196 | V1 (F p 99%) | C4 (Mo d 72% and F p 26%) | 0.0015, 0.0023, 0.0032 | 0.0017 | 0.0025 | 0.0035 | weak |
| 4.204 | V2 (F p 98%) | C3 (Mo d 72% and F p 27%) | 0.0004, 0.0026, 0.0003 | 0.0005 | 0.0029 | 0.0004 | weak |
| 4.206 | V2 (F p 98%) | C4 (Mo d 72% and F p 26%) | 0.0000, 0.0000, 0.0000 | 0.0000 | 0.0000 | 0.0000 | forbidden |
| 4.237 | V1 (F p 99%) | C5 (Mo d 71% and F p 27%) | 0.0007, 0.0000, 0.0002 | 0.0007 | 0.0000 | 0.0002 | forbidden |
| 4.247 | V1 (F p 99%) | C6 (Mo d 72% and F p 27%) | 0.0000, 0.0000, 0.0000 | 0.0000 | 0.0000 | 0.0000 | forbidden |
| 4.248 | V2 (F p 98%) | C5 (Mo d 71% and F p 27%) | 0.0000, 0.0000, 0.0000 | 0.0000 | 0.0000 | 0.0000 | forbidden |
| 4.258 | V2 (F p 98%) | C6 (Mo d 72% and F p 27%) | 0.0001, 0.0004, 0.0000 | 0.0002 | 0.0005 | 0.0001 | forbidden |

The lowest transition, at (0.4, 0, 0), goes from F p 99% to Mo d 73% and F p 26%. It is weak, with f = 0.007 along y. None of the transitions listed is allowed.

#### The spectrum

These are rows of VASP's imaginary part, every 0.1 eV and then every 0.5, on the 5×3×2 mesh, from just under the gap, before any shift.

```
  frequency dependent IMAGINARY DIELECTRIC FUNCTION (independent particle, no local field effects) density-density
     E(ev)      X         Y         Z
    3.900000    0.000029    0.000027    0.000033
    4.000000    0.002950    0.002629    0.003554
    4.100000    0.046647    0.040188    0.058182
    4.200000    0.133240    0.115497    0.173328
    4.300000    0.135169    0.156375    0.226032
    4.400000    0.218540    0.373535    0.373364
    4.500000    0.378224    0.546956    0.494401
    4.600000    0.691295    0.703404    0.786591
    4.700000    1.156604    1.158438    1.373734
    4.800000    1.475891    1.716206    1.885616
    4.900000    1.713710    1.977429    2.136585
    5.000000    2.551876    2.958438    3.241828
    5.100000    4.916329    5.846613    6.166598
    5.200000    8.470160    8.736229    8.896007
    5.300000   10.225038    9.514420    8.903568
    5.400000   10.196443    8.908958    8.120412
    5.500000    8.609960    7.922903    7.981385
    5.600000    5.916558    6.493892    6.903624
    5.700000    4.108056    4.389306    4.387321
    5.800000    3.230335    3.047396    2.890791
    5.900000    2.542799    2.426252    2.304764
    6.000000    2.768662    2.618404    2.532795
    6.100000    3.812582    3.479523    3.325118
    6.200000    4.055600    3.780706    3.481609
    6.300000    3.036811    2.854260    2.902633
    6.400000    1.800769    1.789425    1.978579
    6.500000    0.931049    1.060147    1.011468
    6.600000    0.450669    0.544409    0.396419
    6.700000    0.222871    0.198569    0.143746
    6.800000    0.078420    0.072109    0.039670
    6.900000    0.024040    0.019813    0.012556
    7.000000    0.021229    0.019505    0.019206
    7.100000    0.046519    0.041536    0.044656
    7.200000    0.062010    0.056626    0.064863
    7.300000    0.046579    0.044596    0.056787
    7.400000    0.023133    0.021677    0.027810
    7.500000    0.010038    0.009912    0.011455
    7.600000    0.012603    0.013094    0.014784
    7.700000    0.018247    0.021728    0.027146
    7.800000    0.020496    0.029359    0.037935
    7.900000    0.019828    0.031403    0.038709
    8.000000    0.018031    0.026764    0.032561
    8.100000    0.014785    0.018901    0.022740
    8.200000    0.009626    0.011212    0.011980
    8.300000    0.012725    0.017479    0.033084
    8.400000    0.073006    0.081638    0.190149
    8.500000    0.140726    0.145221    0.342845
    8.600000    0.312732    0.363996    0.705137
    8.700000    0.617642    1.170597    1.245014
    8.800000    0.601598    1.298019    1.020908
    8.900000    0.477568    0.579388    0.662670
    9.000000    0.620052    0.435630    0.706713
    9.100000    0.791081    0.510593    0.813585
    9.200000    0.654349    0.571020    0.735288
    9.300000    0.592751    0.662135    0.769571
    9.400000    0.877039    0.838226    0.872550
    9.500000    1.234568    0.945948    0.898464
    9.600000    1.426570    1.049233    1.009467
    9.700000    1.350838    1.272179    1.233949
    9.800000    1.492990    1.615743    1.539712
    9.900000    2.357593    2.383183    2.275253
   10.000000    4.036582    3.865903    3.857211
   10.100000    5.592608    5.525955    5.518026
   10.200000    5.666941    6.038030    6.152534
   10.300000    5.287146    5.658929    5.976800
   10.400000    5.392166    5.366785    5.417230
   10.500000    5.981380    5.488140    4.773937
   10.600000    5.893081    5.217439    4.530799
   10.700000    4.258718    4.006720    3.916473
   10.800000    3.707335    3.470740    3.580183
   10.900000    4.030129    3.701295    3.613302
   11.000000    3.943831    3.844699    3.754751
   11.100000    3.361723    3.370591    3.674377
   11.200000    2.557151    2.405364    2.717290
   11.300000    1.809380    1.557864    1.678642
   11.400000    1.322709    0.919551    0.932338
   11.500000    1.126778    0.834601    0.636346
   11.600000    0.977918    0.883513    0.643059
   11.700000    0.884184    0.770882    0.665867
   11.800000    0.890809    0.785852    0.722755
   11.900000    0.890499    0.851429    0.801969
   12.000000    0.938509    0.876904    0.768543
   12.100000    0.831639    0.908350    0.759689
   12.200000    0.724637    0.851214    0.798920
   12.300000    0.755184    0.753612    0.778245
   12.400000    0.798524    0.772580    0.773574
   12.500000    0.828095    0.956679    0.913925
   12.600000    0.853341    1.059953    1.062735
   12.700000    0.874755    1.061433    1.079246
   12.800000    0.953310    1.071701    1.117051
   12.900000    1.054728    1.161002    1.168117
   13.000000    0.959664    1.208781    1.234512
   13.100000    0.803618    1.177694    1.170924
   13.200000    0.769949    1.035426    0.969147
   13.300000    0.876805    0.978980    0.941614
   13.400000    0.756334    0.919119    0.915744
   13.500000    0.716670    0.806516    0.819265
   13.600000    0.736280    0.739930    0.767480
   13.700000    0.752960    0.715539    0.788465
   13.800000    0.739722    0.724588    0.792672
   13.900000    0.629777    0.740063    0.696216
   14.000000    0.585452    0.806944    0.703582
   14.100000    0.597090    0.791812    0.690091
   14.500000    0.624582    0.605128    0.554878
   15.000000    0.797390    0.520816    0.596661
   15.500000    0.616824    0.605548    0.611737
   16.000000    0.679656    0.645170    0.590373
   16.500000    0.752105    0.698784    0.692727
   17.000000    0.735818    0.659657    0.694952
   17.500000    0.687674    0.677624    0.684489
   18.000000    0.690846    0.686235    0.693688
   18.500000    0.739798    0.796704    0.862951
   19.000000    0.737890    0.736546    0.746097
   19.500000    0.841038    0.837389    0.831567
   20.000000    0.897325    0.855632    0.894954
   20.500000    0.938310    0.958140    0.858635
   21.000000    1.002900    1.025036    0.881841
   21.500000    1.094199    0.955155    0.833654
   22.000000    1.018932    0.935305    0.883456
   22.500000    0.983558    0.942099    0.933229
   23.000000    0.938346    0.967263    1.117428
   23.500000    0.821408    0.914948    1.057589
```

Every transition under 30 eV was moved up by the 1.328 eV that brings the gap to HSE06's, with its dipole kept, and ε₁ was found again. That takes the mean static permittivity from 2.98 to 2.71, with principal values from 2.69 to 2.73.

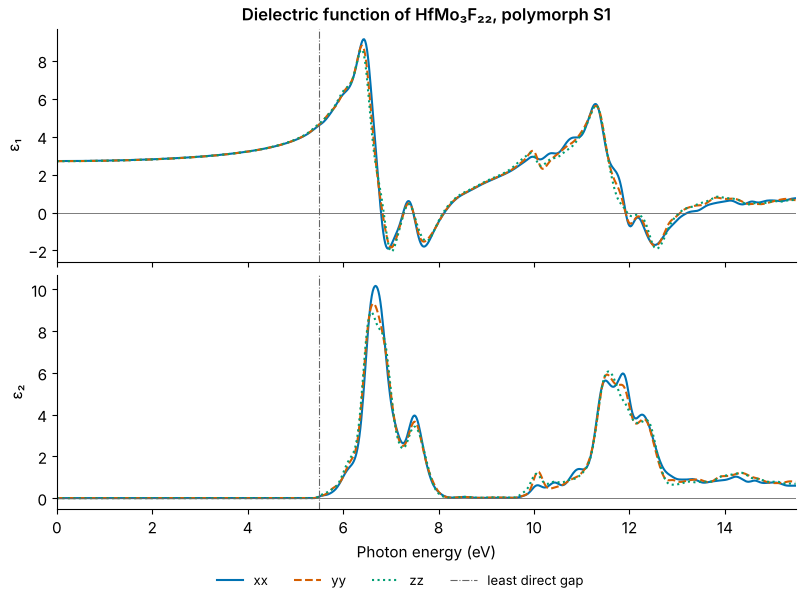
The real (top) and imaginary (bottom) diagonal parts of the dielectric tensor from independent transitions in r²SCAN+rVV10, moved up by 1.33 eV to HSE06's gap, smoothed by 0.05 eV.

The table gives the tensor that results, in the axes above, each value as a mean over 0.02 eV. The complex index is n + ik = √ε, the absorption coefficient is α = 4πk/λ, and the reflectance face on is |(√ε − 1)/(√ε + 1)|². In the table n, k and α are those of the mean of the tensor's diagonal, and R is the mean over its three principal polarisations.

| Energy (eV) | ε₁ xx | ε₁ yy | ε₁ zz | ε₁ xy | ε₁ xz | ε₁ yz | ε₂ xx | ε₂ yy | ε₂ zz | ε₂ xy | ε₂ xz | ε₂ yz | n | k | α (1/µm) | R (%) |
| --- | --- | --- | --- | --- | --- | --- | --- | --- | --- | --- | --- | --- | --- | --- | --- | --- |
| 0.0 | 2.71 | 2.71 | 2.71 | 0.01 | 0.01 | 0.00 | 0.00 | 0.00 | 0.00 | 0.00 | 0.00 | 0.00 | 1.645 | 0.000 | 0.00 | 6.0 |
| 0.5 | 2.72 | 2.71 | 2.71 | 0.01 | 0.01 | 0.00 | 0.00 | 0.00 | 0.00 | 0.00 | 0.00 | 0.00 | 1.647 | 0.000 | 0.00 | 6.0 |
| 1.0 | 2.73 | 2.73 | 2.73 | 0.01 | 0.01 | 0.00 | 0.00 | 0.00 | 0.00 | 0.00 | 0.00 | 0.00 | 1.652 | 0.000 | 0.00 | 6.0 |
| 1.5 | 2.76 | 2.76 | 2.76 | 0.01 | 0.02 | 0.00 | 0.00 | 0.00 | 0.00 | 0.00 | 0.00 | 0.00 | 1.661 | 0.000 | 0.00 | 6.2 |
| 2.0 | 2.80 | 2.80 | 2.80 | 0.01 | 0.02 | 0.00 | 0.00 | 0.00 | 0.00 | 0.00 | 0.00 | 0.00 | 1.673 | 0.000 | 0.00 | 6.3 |
| 2.5 | 2.86 | 2.86 | 2.86 | 0.01 | 0.02 | 0.00 | 0.00 | 0.00 | 0.00 | 0.00 | 0.00 | 0.00 | 1.691 | 0.000 | 0.00 | 6.6 |
| 3.0 | 2.94 | 2.94 | 2.94 | 0.01 | 0.02 | 0.00 | 0.00 | 0.00 | 0.00 | 0.00 | 0.00 | 0.00 | 1.715 | 0.000 | 0.00 | 6.9 |
| 3.5 | 3.06 | 3.05 | 3.05 | 0.01 | 0.02 | 0.00 | 0.00 | 0.00 | 0.00 | 0.00 | 0.00 | 0.00 | 1.748 | 0.000 | 0.00 | 7.4 |
| 4.0 | 3.21 | 3.21 | 3.21 | 0.01 | 0.02 | 0.00 | 0.00 | 0.00 | 0.00 | 0.00 | 0.00 | 0.00 | 1.792 | 0.000 | 0.00 | 8.0 |
| 4.5 | 3.44 | 3.44 | 3.45 | 0.02 | 0.02 | 0.01 | 0.00 | 0.00 | 0.00 | 0.00 | 0.00 | 0.00 | 1.856 | 0.000 | 0.00 | 9.0 |
| 4.6 | 3.50 | 3.51 | 3.51 | 0.02 | 0.02 | 0.01 | 0.00 | 0.00 | 0.00 | 0.00 | 0.00 | 0.00 | 1.873 | 0.000 | 0.00 | 9.2 |
| 4.7 | 3.57 | 3.57 | 3.58 | 0.02 | 0.02 | 0.01 | 0.00 | 0.00 | 0.00 | 0.00 | 0.00 | 0.00 | 1.891 | 0.000 | 0.00 | 9.5 |
| 4.8 | 3.65 | 3.65 | 3.66 | 0.02 | 0.03 | 0.01 | 0.00 | 0.00 | 0.00 | 0.00 | 0.00 | 0.00 | 1.911 | 0.000 | 0.00 | 9.8 |
| 4.9 | 3.73 | 3.73 | 3.74 | 0.02 | 0.03 | 0.01 | 0.00 | 0.00 | 0.00 | 0.00 | 0.00 | 0.00 | 1.933 | 0.000 | 0.00 | 10.1 |
| 5.0 | 3.82 | 3.83 | 3.84 | 0.02 | 0.03 | 0.02 | 0.00 | 0.00 | 0.00 | 0.00 | 0.00 | 0.00 | 1.957 | 0.000 | 0.00 | 10.5 |
| 5.1 | 3.93 | 3.94 | 3.96 | 0.02 | 0.03 | 0.02 | 0.00 | 0.00 | 0.00 | 0.00 | 0.00 | 0.00 | 1.985 | 0.000 | 0.00 | 10.9 |
| 5.2 | 4.06 | 4.07 | 4.09 | 0.02 | 0.04 | 0.02 | 0.00 | 0.00 | 0.00 | 0.00 | 0.00 | 0.00 | 2.018 | 0.000 | 0.00 | 11.4 |
| 5.3 | 4.21 | 4.23 | 4.26 | 0.02 | 0.04 | 0.03 | 0.00 | 0.00 | 0.00 | 0.00 | 0.00 | 0.00 | 2.057 | 0.000 | 0.00 | 12.0 |
| 5.4 | 4.41 | 4.44 | 4.49 | 0.02 | 0.05 | 0.05 | 0.00 | 0.00 | 0.00 | 0.00 | 0.00 | 0.00 | 2.108 | 0.000 | 0.00 | 12.7 |
| 5.5 | 4.60 | 4.65 | 4.70 | 0.04 | 0.08 | 0.03 | 0.11 | 0.10 | 0.15 | -0.01 | 0.00 | 0.07 | 2.156 | 0.028 | 1.56 | 13.4 |
| 5.6 | 4.78 | 4.89 | 4.90 | 0.05 | 0.12 | -0.06 | 0.14 | 0.14 | 0.21 | 0.00 | 0.04 | 0.03 | 2.204 | 0.036 | 2.06 | 14.1 |
| 5.7 | 5.10 | 5.23 | 5.20 | 0.07 | 0.12 | -0.03 | 0.18 | 0.30 | 0.33 | -0.02 | 0.11 | -0.11 | 2.276 | 0.059 | 3.43 | 15.2 |
| 5.8 | 5.46 | 5.46 | 5.49 | 0.13 | 0.07 | 0.16 | 0.33 | 0.52 | 0.46 | 0.02 | 0.15 | -0.13 | 2.340 | 0.093 | 5.45 | 16.2 |
| 5.9 | 5.90 | 5.82 | 5.97 | 0.14 | 0.05 | 0.29 | 0.58 | 0.63 | 0.67 | 0.13 | 0.23 | 0.01 | 2.431 | 0.129 | 7.72 | 17.5 |
| 6.0 | 6.25 | 6.32 | 6.43 | 0.03 | -0.12 | 0.30 | 1.03 | 1.01 | 1.19 | 0.24 | 0.30 | 0.24 | 2.526 | 0.213 | 12.95 | 19.0 |
| 6.1 | 6.47 | 6.65 | 6.62 | -0.11 | -0.28 | 0.11 | 1.41 | 1.58 | 1.78 | 0.21 | 0.18 | 0.39 | 2.583 | 0.308 | 19.05 | 20.1 |
| 6.2 | 6.94 | 6.96 | 6.94 | -0.16 | -0.31 | -0.01 | 1.62 | 1.91 | 2.05 | 0.15 | 0.09 | 0.34 | 2.659 | 0.350 | 22.00 | 21.3 |
| 6.3 | 7.99 | 8.09 | 8.04 | -0.28 | -0.47 | 0.00 | 2.23 | 2.54 | 2.79 | 0.10 | -0.05 | 0.44 | 2.869 | 0.438 | 27.99 | 24.3 |
| 6.4 | 9.23 | 9.09 | 8.90 | -0.31 | -0.39 | -0.34 | 4.08 | 4.92 | 5.22 | -0.12 | -0.47 | 0.72 | 3.107 | 0.763 | 49.47 | 28.8 |
| 6.5 | 8.93 | 7.78 | 7.24 | -0.19 | 0.08 | -1.04 | 7.52 | 8.08 | 8.35 | -0.26 | -0.52 | 0.32 | 3.104 | 1.286 | 84.70 | 33.0 |
| 6.6 | 5.94 | 4.80 | 4.04 | 0.01 | 0.23 | -0.90 | 9.97 | 9.45 | 9.09 | -0.28 | -0.23 | -0.59 | 2.796 | 1.700 | 113.71 | 35.4 |
| 6.7 | 2.73 | 2.17 | 2.18 | 0.06 | 0.09 | -0.14 | 10.29 | 9.15 | 8.28 | -0.18 | -0.15 | -0.91 | 2.439 | 1.894 | 128.63 | 36.6 |
| 6.8 | -0.38 | 0.35 | 0.98 | 0.10 | 0.18 | 0.52 | 9.26 | 8.21 | 8.02 | -0.17 | -0.25 | -0.47 | 2.100 | 2.023 | 139.42 | 38.6 |
| 6.9 | -2.02 | -1.21 | -1.06 | 0.15 | 0.30 | 0.33 | 6.64 | 6.99 | 7.41 | -0.13 | -0.11 | 0.27 | 1.692 | 2.072 | 144.90 | 41.5 |
| 7.0 | -1.79 | -2.01 | -2.29 | 0.18 | 0.27 | -0.22 | 4.50 | 4.96 | 5.06 | -0.03 | 0.02 | 0.19 | 1.269 | 1.908 | 135.35 | 42.2 |
| 7.1 | -1.17 | -1.48 | -1.64 | 0.12 | 0.18 | -0.21 | 3.45 | 3.32 | 3.19 | 0.01 | 0.09 | -0.14 | 1.045 | 1.589 | 114.33 | 37.9 |
| 7.2 | -0.57 | -0.63 | -0.69 | 0.13 | 0.12 | -0.05 | 2.69 | 2.53 | 2.40 | 0.01 | 0.05 | -0.16 | 0.997 | 1.275 | 93.02 | 29.1 |
| 7.3 | 0.42 | 0.29 | 0.27 | 0.14 | 0.16 | -0.09 | 2.59 | 2.48 | 2.37 | 0.06 | 0.06 | -0.08 | 1.190 | 1.043 | 77.14 | 19.2 |
| 7.4 | 0.73 | 0.61 | 0.54 | 0.07 | 0.15 | -0.15 | 3.53 | 3.24 | 3.13 | 0.14 | 0.18 | -0.24 | 1.411 | 1.169 | 87.67 | 21.5 |
| 7.5 | -0.36 | -0.27 | -0.22 | -0.04 | -0.06 | 0.11 | 4.13 | 3.83 | 3.53 | 0.08 | 0.20 | -0.37 | 1.334 | 1.435 | 109.10 | 28.8 |
| 7.6 | -1.57 | -1.37 | -1.06 | -0.05 | -0.10 | 0.32 | 3.39 | 3.17 | 3.10 | 0.00 | -0.01 | -0.08 | 1.037 | 1.553 | 119.62 | 36.7 |
| 7.7 | -1.88 | -1.59 | -1.51 | 0.02 | 0.04 | 0.10 | 2.11 | 2.05 | 2.25 | -0.06 | -0.05 | 0.13 | 0.724 | 1.477 | 115.25 | 43.9 |
| 7.8 | -1.53 | -1.33 | -1.48 | 0.08 | 0.04 | -0.04 | 1.13 | 1.24 | 1.26 | 0.00 | 0.02 | 0.00 | 0.469 | 1.291 | 102.08 | 51.0 |
| 7.9 | -0.98 | -0.97 | -0.98 | 0.03 | 0.02 | 0.01 | 0.55 | 0.68 | 0.52 | 0.04 | 0.00 | -0.08 | 0.284 | 1.028 | 82.28 | 58.3 |
| 8.0 | -0.48 | -0.51 | -0.42 | 0.01 | 0.04 | 0.07 | 0.28 | 0.27 | 0.20 | 0.00 | 0.00 | -0.07 | 0.176 | 0.710 | 57.53 | 63.5 |
| 8.1 | -0.08 | -0.05 | 0.02 | 0.03 | 0.04 | 0.09 | 0.11 | 0.10 | 0.06 | 0.00 | 0.00 | -0.03 | 0.168 | 0.260 | 21.32 | 48.1 |
| 8.2 | 0.28 | 0.30 | 0.38 | 0.03 | 0.04 | 0.07 | 0.03 | 0.03 | 0.01 | 0.00 | 0.00 | -0.01 | 0.565 | 0.022 | 1.80 | 8.4 |
| 8.3 | 0.57 | 0.59 | 0.65 | 0.03 | 0.04 | 0.06 | 0.02 | 0.02 | 0.02 | 0.00 | 0.00 | 0.00 | 0.775 | 0.011 | 0.92 | 1.7 |
| 8.4 | 0.79 | 0.81 | 0.86 | 0.03 | 0.05 | 0.05 | 0.04 | 0.03 | 0.04 | 0.00 | -0.01 | 0.01 | 0.906 | 0.020 | 1.71 | 0.3 |
| 8.5 | 0.95 | 0.97 | 1.02 | 0.04 | 0.05 | 0.04 | 0.06 | 0.05 | 0.06 | -0.01 | -0.01 | 0.01 | 0.990 | 0.030 | 2.58 | 0.1 |
| 8.6 | 1.08 | 1.10 | 1.14 | 0.04 | 0.06 | 0.04 | 0.05 | 0.05 | 0.06 | -0.01 | -0.01 | 0.01 | 1.051 | 0.026 | 2.27 | 0.1 |
| 8.7 | 1.21 | 1.23 | 1.26 | 0.05 | 0.07 | 0.03 | 0.03 | 0.03 | 0.04 | 0.00 | 0.00 | 0.00 | 1.110 | 0.014 | 1.23 | 0.3 |
| 8.8 | 1.34 | 1.37 | 1.40 | 0.05 | 0.07 | 0.03 | 0.01 | 0.01 | 0.01 | 0.00 | 0.00 | 0.00 | 1.170 | 0.005 | 0.47 | 0.6 |
| 8.9 | 1.48 | 1.50 | 1.54 | 0.05 | 0.08 | 0.04 | 0.01 | 0.01 | 0.01 | 0.00 | 0.00 | 0.00 | 1.227 | 0.005 | 0.43 | 1.1 |
| 9.0 | 1.60 | 1.62 | 1.66 | 0.06 | 0.09 | 0.04 | 0.02 | 0.02 | 0.02 | 0.00 | 0.00 | 0.00 | 1.276 | 0.008 | 0.71 | 1.5 |
| 9.1 | 1.71 | 1.73 | 1.78 | 0.06 | 0.09 | 0.04 | 0.02 | 0.03 | 0.04 | 0.00 | 0.00 | 0.01 | 1.319 | 0.011 | 0.98 | 1.9 |
| 9.2 | 1.82 | 1.84 | 1.88 | 0.07 | 0.10 | 0.04 | 0.02 | 0.03 | 0.04 | 0.00 | 0.00 | 0.01 | 1.358 | 0.011 | 1.04 | 2.3 |
| 9.3 | 1.93 | 1.95 | 1.99 | 0.08 | 0.12 | 0.04 | 0.02 | 0.03 | 0.03 | 0.00 | 0.00 | 0.01 | 1.398 | 0.010 | 0.92 | 2.8 |
| 9.4 | 2.04 | 2.06 | 2.12 | 0.09 | 0.13 | 0.04 | 0.02 | 0.02 | 0.03 | 0.00 | 0.00 | 0.01 | 1.441 | 0.007 | 0.69 | 3.3 |
| 9.5 | 2.17 | 2.20 | 2.27 | 0.11 | 0.16 | 0.06 | 0.01 | 0.01 | 0.01 | 0.00 | 0.00 | 0.00 | 1.488 | 0.004 | 0.42 | 3.8 |
| 9.6 | 2.32 | 2.37 | 2.48 | 0.14 | 0.21 | 0.09 | 0.01 | 0.01 | 0.02 | 0.00 | 0.00 | 0.01 | 1.545 | 0.004 | 0.42 | 4.6 |
| 9.7 | 2.51 | 2.57 | 2.73 | 0.19 | 0.30 | 0.14 | 0.05 | 0.06 | 0.13 | 0.03 | 0.05 | 0.07 | 1.614 | 0.025 | 2.43 | 5.5 |
| 9.8 | 2.66 | 2.77 | 2.89 | 0.23 | 0.35 | 0.09 | 0.13 | 0.13 | 0.31 | 0.09 | 0.16 | 0.17 | 1.666 | 0.056 | 5.58 | 6.3 |
| 9.9 | 2.89 | 3.11 | 3.16 | 0.27 | 0.40 | -0.02 | 0.24 | 0.26 | 0.56 | 0.18 | 0.33 | 0.23 | 1.751 | 0.101 | 10.14 | 7.7 |
| 10.0 | 2.96 | 3.36 | 3.03 | 0.22 | 0.19 | -0.23 | 0.56 | 0.94 | 1.17 | 0.39 | 0.62 | 0.06 | 1.784 | 0.249 | 25.28 | 9.0 |
| 10.1 | 2.78 | 2.55 | 2.44 | -0.07 | -0.16 | 0.04 | 0.64 | 1.42 | 1.14 | 0.45 | 0.52 | -0.17 | 1.641 | 0.325 | 33.27 | 8.0 |
| 10.2 | 2.85 | 2.22 | 2.47 | -0.17 | -0.17 | 0.18 | 0.48 | 0.71 | 0.71 | 0.24 | 0.30 | 0.09 | 1.597 | 0.198 | 20.47 | 6.1 |
| 10.3 | 3.10 | 2.61 | 2.76 | -0.11 | -0.10 | 0.07 | 0.56 | 0.44 | 0.67 | 0.21 | 0.34 | 0.21 | 1.689 | 0.164 | 17.15 | 7.1 |
| 10.4 | 3.14 | 2.90 | 2.86 | -0.19 | -0.27 | -0.05 | 0.77 | 0.49 | 0.80 | 0.23 | 0.41 | 0.25 | 1.734 | 0.198 | 20.84 | 8.0 |
| 10.5 | 3.09 | 3.09 | 2.89 | -0.26 | -0.43 | -0.17 | 0.71 | 0.56 | 0.76 | 0.11 | 0.20 | 0.20 | 1.750 | 0.193 | 20.54 | 8.1 |
| 10.6 | 3.37 | 3.31 | 3.12 | -0.23 | -0.37 | -0.21 | 0.58 | 0.62 | 0.74 | -0.01 | 0.00 | 0.12 | 1.817 | 0.178 | 19.11 | 8.8 |
| 10.7 | 3.78 | 3.52 | 3.30 | -0.13 | -0.26 | -0.25 | 0.77 | 0.79 | 0.85 | -0.06 | -0.10 | 0.05 | 1.892 | 0.213 | 23.13 | 10.0 |
| 10.8 | 3.96 | 3.67 | 3.47 | -0.06 | -0.11 | -0.23 | 1.14 | 0.92 | 0.89 | -0.02 | -0.12 | -0.06 | 1.940 | 0.254 | 27.80 | 10.9 |
| 10.9 | 3.94 | 3.91 | 3.78 | -0.06 | -0.03 | -0.17 | 1.41 | 1.01 | 0.96 | 0.02 | -0.02 | -0.14 | 1.989 | 0.284 | 31.34 | 11.8 |
| 11.0 | 4.02 | 4.26 | 4.14 | -0.07 | -0.06 | -0.06 | 1.37 | 1.20 | 1.17 | 0.01 | 0.03 | -0.16 | 2.057 | 0.303 | 33.78 | 12.8 |
| 11.1 | 4.58 | 4.70 | 4.58 | -0.06 | -0.06 | -0.03 | 1.39 | 1.50 | 1.43 | 0.00 | 0.05 | -0.10 | 2.175 | 0.331 | 37.27 | 14.6 |
| 11.2 | 5.42 | 5.30 | 5.25 | -0.02 | -0.07 | -0.02 | 2.03 | 2.11 | 1.99 | 0.00 | 0.07 | -0.15 | 2.348 | 0.435 | 49.41 | 17.6 |
| 11.3 | 5.88 | 5.74 | 5.79 | 0.01 | -0.08 | 0.14 | 3.52 | 3.38 | 3.36 | 0.09 | 0.11 | -0.15 | 2.504 | 0.683 | 78.19 | 21.4 |
| 11.4 | 5.02 | 5.21 | 5.16 | -0.16 | -0.17 | 0.21 | 5.29 | 5.10 | 5.15 | 0.18 | 0.20 | 0.06 | 2.492 | 1.039 | 120.05 | 24.9 |
| 11.5 | 3.37 | 3.58 | 3.60 | -0.30 | -0.41 | 0.13 | 5.73 | 6.04 | 6.06 | 0.01 | 0.06 | 0.15 | 2.283 | 1.302 | 151.74 | 26.8 |
| 11.6 | 2.50 | 2.25 | 2.16 | -0.20 | -0.32 | 0.05 | 5.37 | 5.79 | 6.07 | -0.21 | -0.19 | 0.42 | 2.061 | 1.394 | 163.85 | 27.1 |
| 11.7 | 2.23 | 1.60 | 1.04 | -0.01 | -0.23 | -0.51 | 5.30 | 5.43 | 5.62 | -0.16 | -0.24 | 0.39 | 1.912 | 1.426 | 169.05 | 27.4 |
| 11.8 | 1.76 | 1.14 | 0.49 | -0.06 | -0.09 | -0.67 | 5.81 | 5.42 | 4.91 | -0.11 | -0.36 | -0.20 | 1.820 | 1.478 | 176.78 | 28.6 |
| 11.9 | 0.28 | 0.13 | 0.23 | 0.07 | 0.17 | -0.23 | 6.11 | 5.41 | 4.60 | -0.18 | -0.23 | -0.56 | 1.671 | 1.607 | 193.80 | 31.1 |
| 12.0 | -0.94 | -0.73 | -0.23 | 0.11 | 0.09 | 0.12 | 4.71 | 4.36 | 4.11 | 0.06 | 0.00 | -0.37 | 1.379 | 1.592 | 193.63 | 32.6 |
| 12.1 | -0.41 | -0.38 | -0.14 | -0.14 | -0.04 | 0.13 | 3.70 | 3.51 | 3.61 | 0.02 | -0.03 | -0.24 | 1.288 | 1.402 | 171.91 | 28.4 |
| 12.2 | -0.18 | -0.12 | -0.11 | -0.04 | -0.05 | 0.27 | 3.94 | 3.62 | 3.59 | -0.20 | -0.12 | -0.20 | 1.338 | 1.388 | 171.69 | 27.6 |
| 12.3 | -0.77 | -0.53 | -0.31 | 0.15 | 0.03 | 0.34 | 4.04 | 3.85 | 3.70 | -0.10 | -0.17 | 0.08 | 1.296 | 1.490 | 185.70 | 30.8 |
| 12.4 | -1.40 | -1.33 | -0.98 | 0.08 | 0.14 | 0.10 | 3.56 | 3.58 | 3.78 | 0.05 | -0.12 | 0.30 | 1.142 | 1.594 | 200.39 | 36.1 |
| 12.5 | -1.74 | -1.80 | -1.86 | 0.02 | 0.16 | -0.16 | 2.79 | 2.66 | 3.04 | -0.01 | -0.05 | 0.19 | 0.882 | 1.606 | 203.42 | 42.3 |
| 12.6 | -1.66 | -1.72 | -1.93 | 0.04 | 0.14 | -0.19 | 2.00 | 1.78 | 1.94 | 0.01 | 0.08 | 0.02 | 0.644 | 1.479 | 188.84 | 47.3 |
| 12.7 | -1.31 | -1.29 | -1.54 | 0.02 | 0.03 | -0.14 | 1.43 | 1.06 | 1.10 | 0.01 | 0.08 | -0.06 | 0.472 | 1.267 | 163.10 | 50.2 |
| 12.8 | -0.91 | -0.64 | -0.91 | 0.01 | 0.00 | -0.12 | 1.16 | 0.82 | 0.68 | 0.01 | 0.05 | -0.09 | 0.440 | 1.007 | 130.64 | 43.9 |
| 12.9 | -0.66 | -0.35 | -0.41 | 0.00 | -0.03 | -0.09 | 1.02 | 0.89 | 0.64 | -0.01 | 0.02 | -0.14 | 0.501 | 0.850 | 111.12 | 33.6 |
| 13.0 | -0.39 | -0.18 | -0.12 | 0.01 | -0.03 | -0.01 | 0.89 | 0.79 | 0.66 | 0.01 | -0.02 | -0.14 | 0.541 | 0.723 | 95.26 | 25.6 |
| 13.1 | -0.17 | 0.08 | 0.12 | -0.02 | -0.01 | 0.01 | 0.89 | 0.77 | 0.70 | -0.02 | -0.07 | -0.11 | 0.631 | 0.623 | 82.74 | 17.2 |
| 13.2 | -0.03 | 0.24 | 0.24 | 0.03 | 0.05 | 0.00 | 0.88 | 0.84 | 0.79 | -0.06 | -0.08 | -0.09 | 0.707 | 0.593 | 79.28 | 13.5 |
| 13.3 | 0.06 | 0.31 | 0.28 | 0.07 | 0.11 | -0.01 | 0.93 | 0.87 | 0.78 | -0.02 | -0.05 | -0.11 | 0.745 | 0.578 | 77.92 | 12.0 |
| 13.4 | 0.06 | 0.38 | 0.41 | 0.06 | 0.13 | 0.03 | 0.87 | 0.90 | 0.75 | 0.01 | 0.01 | -0.13 | 0.764 | 0.549 | 74.52 | 11.0 |
| 13.5 | 0.17 | 0.37 | 0.51 | 0.04 | 0.10 | 0.07 | 0.75 | 0.88 | 0.79 | 0.00 | 0.07 | -0.12 | 0.785 | 0.514 | 70.40 | 9.6 |
| 13.6 | 0.35 | 0.47 | 0.57 | 0.07 | 0.05 | 0.10 | 0.74 | 0.77 | 0.78 | -0.01 | 0.05 | -0.08 | 0.823 | 0.463 | 63.83 | 7.2 |
| 13.7 | 0.44 | 0.65 | 0.68 | 0.10 | 0.09 | 0.09 | 0.79 | 0.76 | 0.78 | 0.02 | 0.02 | -0.06 | 0.884 | 0.439 | 60.91 | 5.9 |
| 13.8 | 0.50 | 0.81 | 0.84 | 0.10 | 0.13 | 0.11 | 0.82 | 0.90 | 0.86 | 0.09 | 0.09 | -0.07 | 0.959 | 0.449 | 62.82 | 5.5 |
| 13.9 | 0.54 | 0.75 | 0.82 | 0.06 | 0.08 | 0.16 | 0.85 | 1.05 | 1.04 | 0.11 | 0.15 | -0.01 | 0.978 | 0.501 | 70.61 | 6.3 |
| 14.0 | 0.59 | 0.71 | 0.76 | 0.02 | 0.02 | 0.12 | 0.87 | 1.05 | 1.07 | 0.13 | 0.17 | 0.07 | 0.975 | 0.511 | 72.56 | 6.4 |
| 14.1 | 0.64 | 0.72 | 0.75 | -0.02 | -0.05 | 0.06 | 0.93 | 1.06 | 1.10 | 0.10 | 0.14 | 0.10 | 0.989 | 0.521 | 74.50 | 6.4 |
| 14.2 | 0.59 | 0.74 | 0.72 | 0.01 | -0.01 | -0.01 | 1.04 | 1.13 | 1.15 | 0.07 | 0.05 | 0.11 | 0.997 | 0.557 | 80.18 | 7.3 |
| 14.3 | 0.44 | 0.65 | 0.66 | 0.01 | 0.08 | -0.10 | 1.00 | 1.20 | 1.21 | 0.14 | 0.15 | 0.06 | 0.965 | 0.589 | 85.39 | 8.5 |
| 14.4 | 0.42 | 0.52 | 0.48 | -0.08 | -0.06 | -0.10 | 0.84 | 1.20 | 1.21 | 0.15 | 0.27 | -0.08 | 0.911 | 0.596 | 86.99 | 9.1 |
| 14.5 | 0.55 | 0.43 | 0.41 | -0.13 | -0.22 | 0.03 | 0.76 | 1.07 | 1.02 | 0.08 | 0.17 | -0.11 | 0.871 | 0.545 | 80.12 | 8.7 |
| 14.6 | 0.59 | 0.46 | 0.50 | -0.10 | -0.20 | 0.07 | 0.86 | 0.99 | 0.93 | 0.01 | 0.01 | -0.06 | 0.889 | 0.522 | 77.19 | 7.9 |
| 14.7 | 0.50 | 0.44 | 0.49 | -0.07 | -0.12 | 0.11 | 0.79 | 0.94 | 0.93 | 0.02 | 0.00 | 0.01 | 0.861 | 0.517 | 77.01 | 7.9 |
| 14.8 | 0.59 | 0.44 | 0.48 | -0.09 | -0.13 | 0.04 | 0.71 | 0.83 | 0.84 | 0.01 | -0.03 | 0.10 | 0.850 | 0.468 | 70.27 | 6.8 |
| 14.9 | 0.64 | 0.51 | 0.54 | -0.09 | -0.08 | -0.04 | 0.74 | 0.76 | 0.78 | -0.01 | -0.05 | 0.06 | 0.867 | 0.437 | 65.96 | 5.8 |
| 15.0 | 0.64 | 0.58 | 0.61 | -0.07 | -0.04 | -0.04 | 0.75 | 0.72 | 0.78 | -0.06 | -0.04 | 0.01 | 0.888 | 0.422 | 64.12 | 5.2 |
| 15.1 | 0.62 | 0.65 | 0.59 | 0.00 | -0.02 | -0.03 | 0.75 | 0.72 | 0.80 | -0.05 | -0.03 | 0.00 | 0.892 | 0.424 | 64.92 | 5.1 |
| 15.2 | 0.59 | 0.70 | 0.57 | 0.01 | -0.02 | -0.05 | 0.66 | 0.73 | 0.72 | 0.01 | 0.01 | 0.01 | 0.881 | 0.398 | 61.38 | 4.7 |
| 15.3 | 0.67 | 0.73 | 0.65 | -0.01 | -0.03 | -0.08 | 0.59 | 0.79 | 0.70 | 0.00 | 0.01 | -0.03 | 0.910 | 0.380 | 58.97 | 4.1 |
| 15.4 | 0.73 | 0.66 | 0.65 | 0.00 | -0.04 | -0.06 | 0.59 | 0.81 | 0.70 | 0.01 | 0.01 | -0.07 | 0.911 | 0.384 | 59.92 | 4.2 |
| 15.5 | 0.76 | 0.64 | 0.67 | -0.01 | -0.03 | -0.04 | 0.59 | 0.77 | 0.68 | 0.04 | 0.02 | -0.11 | 0.910 | 0.373 | 58.57 | 3.9 |
| 16.0 | 0.89 | 0.79 | 0.83 | -0.04 | -0.04 | 0.06 | 0.54 | 0.59 | 0.59 | 0.00 | -0.03 | -0.02 | 0.961 | 0.298 | 48.26 | 2.3 |
| 16.5 | 0.87 | 0.94 | 0.92 | 0.02 | 0.04 | -0.01 | 0.70 | 0.57 | 0.53 | -0.02 | -0.01 | 0.03 | 0.999 | 0.299 | 49.98 | 2.2 |
| 17.0 | 1.00 | 0.98 | 1.00 | 0.01 | -0.01 | 0.03 | 0.59 | 0.61 | 0.64 | -0.01 | -0.02 | -0.01 | 1.038 | 0.296 | 50.93 | 2.1 |
| 17.5 | 1.11 | 1.06 | 1.10 | 0.00 | -0.01 | 0.01 | 0.70 | 0.65 | 0.63 | -0.04 | -0.01 | -0.05 | 1.087 | 0.305 | 54.13 | 2.3 |
| 18.0 | 1.02 | 1.05 | 1.09 | 0.02 | 0.00 | 0.04 | 0.77 | 0.74 | 0.72 | 0.04 | 0.00 | 0.00 | 1.083 | 0.343 | 62.65 | 2.8 |
| 18.5 | 1.02 | 1.07 | 1.09 | -0.01 | -0.02 | 0.03 | 0.69 | 0.64 | 0.70 | 0.01 | 0.01 | 0.01 | 1.077 | 0.315 | 59.12 | 2.4 |
| 19.0 | 1.04 | 1.08 | 1.10 | 0.00 | -0.02 | 0.06 | 0.66 | 0.63 | 0.68 | 0.01 | 0.01 | 0.03 | 1.081 | 0.304 | 58.60 | 2.3 |
| 19.5 | 1.14 | 1.17 | 1.20 | -0.01 | 0.00 | 0.01 | 0.69 | 0.72 | 0.76 | 0.02 | -0.01 | 0.08 | 1.128 | 0.321 | 63.46 | 2.6 |
| 20.0 | 1.10 | 1.10 | 1.07 | 0.03 | -0.02 | -0.04 | 0.79 | 0.76 | 0.81 | 0.00 | 0.01 | 0.07 | 1.104 | 0.356 | 72.26 | 3.0 |
| 20.5 | 1.19 | 1.20 | 1.14 | -0.03 | -0.02 | -0.07 | 0.78 | 0.76 | 0.80 | 0.01 | 0.00 | 0.05 | 1.138 | 0.342 | 71.05 | 2.9 |
| 21.0 | 1.15 | 1.19 | 1.14 | -0.02 | 0.00 | -0.06 | 0.89 | 0.92 | 0.91 | 0.01 | 0.02 | 0.03 | 1.148 | 0.396 | 84.22 | 3.8 |
| 21.5 | 1.13 | 1.16 | 1.05 | 0.00 | -0.01 | -0.10 | 0.96 | 0.92 | 0.90 | -0.02 | 0.00 | -0.06 | 1.132 | 0.410 | 89.34 | 4.0 |
| 22.0 | 1.08 | 1.10 | 1.03 | -0.01 | 0.00 | -0.10 | 0.95 | 0.98 | 0.89 | 0.01 | -0.04 | -0.12 | 1.117 | 0.420 | 93.70 | 4.1 |
| 22.5 | 1.04 | 0.97 | 0.96 | 0.02 | 0.03 | 0.01 | 1.00 | 0.99 | 0.79 | -0.03 | 0.02 | -0.17 | 1.083 | 0.429 | 97.79 | 4.3 |
| 23.0 | 0.87 | 0.94 | 1.03 | -0.04 | 0.00 | 0.14 | 1.05 | 0.96 | 0.82 | 0.01 | 0.01 | -0.16 | 1.069 | 0.441 | 102.74 | 4.6 |
| 23.5 | 0.83 | 0.91 | 1.07 | -0.01 | 0.00 | 0.18 | 1.01 | 0.98 | 0.93 | -0.01 | -0.01 | -0.01 | 1.069 | 0.454 | 108.11 | 4.9 |
| 24.0 | 0.77 | 0.86 | 1.09 | 0.00 | -0.03 | 0.19 | 0.99 | 1.02 | 1.01 | 0.00 | -0.01 | 0.05 | 1.064 | 0.473 | 114.94 | 5.3 |
| 24.5 | 0.66 | 0.80 | 0.90 | 0.01 | 0.05 | 0.16 | 0.87 | 0.91 | 1.09 | -0.01 | 0.01 | 0.15 | 1.006 | 0.477 | 118.36 | 5.5 |
| 25.0 | 0.74 | 0.82 | 0.84 | 0.01 | 0.01 | 0.05 | 0.83 | 0.90 | 1.06 | -0.01 | 0.01 | 0.16 | 1.008 | 0.462 | 117.12 | 5.1 |

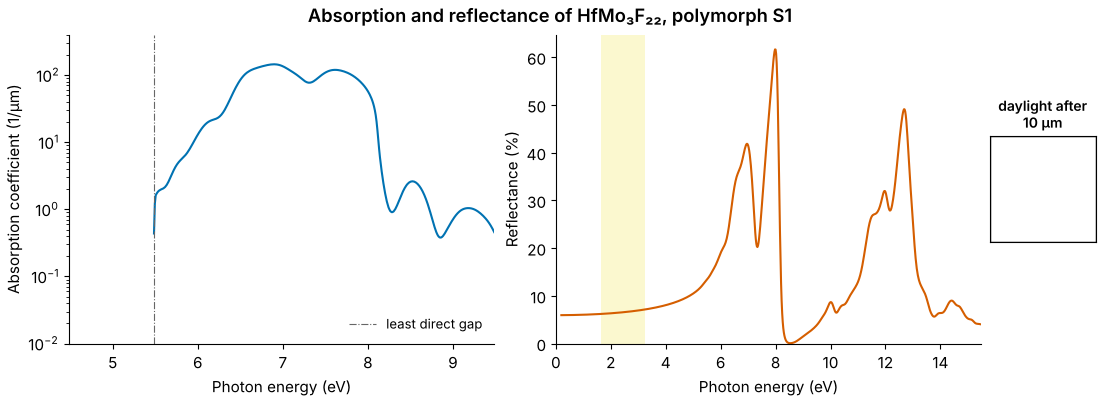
The absorption coefficient of the mean permittivity (left), and the reflectance face on as a mean over polarisations, smoothed by 0.05 eV (middle), moved up by 1.33 eV to HSE06's gap. Yellow marks the visible range. The square is the colour of daylight after 10 µm of the crystal, with no loss to reflection.

Daylight that has passed 10 µm of the crystal has the CIELAB coordinates L* 100, a* 0, b* 0, which is colourless. With no shift it has L* 100, a* 0, b* 0, which is colourless. Daylight and the eye are the CIE's standards, D65 and the observer of 1931.

These are the most prominent peaks of the mean ε₂ between bands below 15 eV, after smoothing by 0.1 eV. The shares are those of the transitions within 0.25 eV of each, by the shells on which they start and end.

| Energy (eV) | ε₂ | Largest shares |
| --- | --- | --- |
| 6.66 | 8.96 | F p → Mo d 69% and F p → F p 27% |
| 7.48 | 3.37 | F p → Mo d 66% and F p → F p 27% |
| 10.08 | 0.85 | F p → Hf d 69%, F p → F p 16% and F p → Mo d 8% |
| 11.58 | 5.67 | F p → Mo d 54%, F p → F p 24% and F p → Hf d 12% |
| 14.28 | 1.10 | F p → Hf d 46%, F p → F p 20% and F p → Hf s 12% |


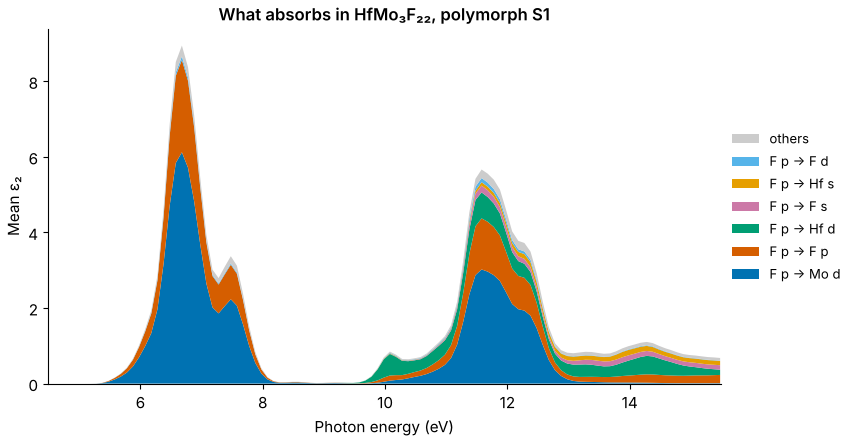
The mean ε₂, moved up by 1.33 eV to HSE06's gap, smoothed by 0.1 eV and split by the shells on which its transitions start and end. The shares are those at the coarser mesh's points, by the states' weights in the atoms' spheres.

#### Energy loss and films

A fast electron loses energy in proportion to −Im(1/ε), which peaks at a plasmon, where ε₁ passes through zero. A peak at which ε₁ stays far from zero comes from transitions between bands, and the main plasmon can lie above the range shown. Local fields, which are left out, move such peaks, and transitions above 30 eV count here only by their static part.

A free-standing film of thickness d passes the share |(1 − r²) e^(iδ) / (1 − r² e^(2iδ))|² of the light, with r = (√ε − 1)/(√ε + 1) and δ = 2π √ε d/λ. The table gives it in %, for the mean permittivity.

| Wavelength (nm) | 50 nm | 200 nm | 1000 nm |
| --- | --- | --- | --- |
| 193 | 3.0 | 0.0 | 0.0 |
| 248 | 83.5 | 89.5 | 82.9 |
| 355 | 74.4 | 99.7 | 92.8 |
| 405 | 76.6 | 82.4 | 75.6 |
| 486 | 80.6 | 78.7 | 99.7 |
| 589 | 84.9 | 95.1 | 83.6 |
| 656 | 87.1 | 99.9 | 97.7 |
| 1064 | 94.3 | 80.8 | 96.9 |
| 1550 | 97.2 | 79.5 | 96.0 |
| 2500 | 98.9 | 87.2 | 84.0 |

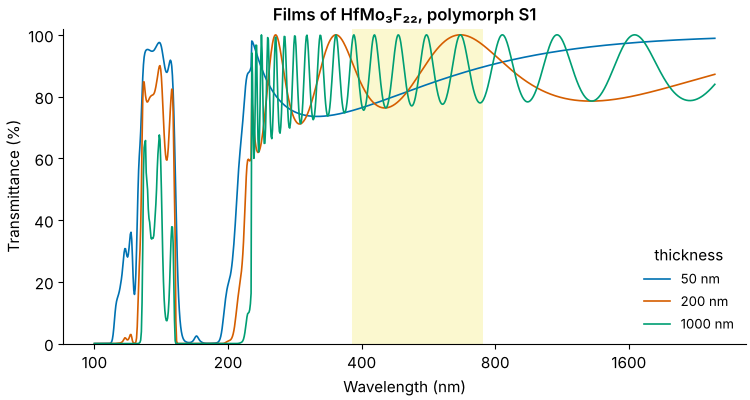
The transmittance of free-standing films of fine grains, with their interference fringes, moved up by 1.33 eV to HSE06's gap. Yellow marks the visible range.

#### Refractive index

Under the gap the principal indices are the roots of the tensor's eigenvalues, and the birefringence is the greatest less the least. The lattice's part, which lowers the index in the infrared, is left out.

| Wavelength (nm) | Least | Middle | Greatest | Mean | Birefringence |
| --- | --- | --- | --- | --- | --- |
| 248 | 1.949 | 1.954 | 1.968 | 1.957 | 0.019 |
| 355 | 1.741 | 1.746 | 1.754 | 1.747 | 0.012 |
| 405 | 1.713 | 1.718 | 1.725 | 1.719 | 0.012 |
| 486 | 1.688 | 1.692 | 1.700 | 1.693 | 0.012 |
| 589 | 1.671 | 1.676 | 1.683 | 1.677 | 0.012 |
| 656 | 1.665 | 1.670 | 1.676 | 1.670 | 0.011 |
| 1064 | 1.649 | 1.654 | 1.660 | 1.654 | 0.011 |
| 1550 | 1.644 | 1.649 | 1.656 | 1.650 | 0.011 |
| 2500 | 1.642 | 1.646 | 1.653 | 1.647 | 0.011 |
| 5000 | 1.641 | 1.645 | 1.652 | 1.646 | 0.011 |

The Abbe number is (n₅₈₉ − 1)/(n₄₈₆ − n₆₅₆) = 0.6767/0.02303 = 29. Infrared phonons and excitons, which are missing, would both lower it.

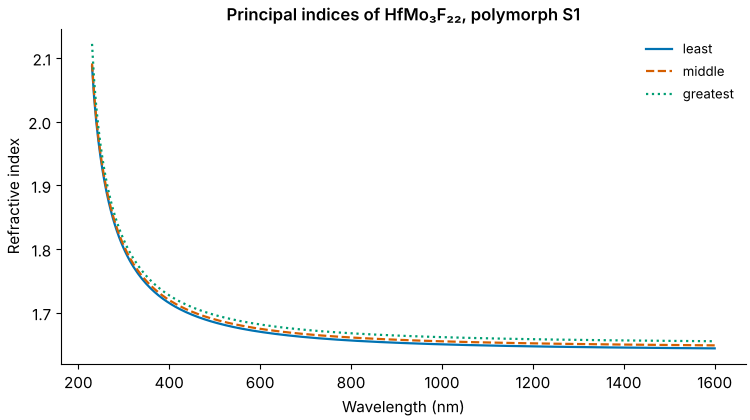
The three principal refractive indices where the crystal doesn't absorb by direct transitions, moved up by 1.33 eV to HSE06's gap. The lattice's part is left out.

Up to 4.11 eV the mean permittivity fits Sellmeier's form n² = 1.6679 + 1.0398 λ²/(λ² − 0.03137), with λ in µm, and misses by 2.5e-04 as a root mean square. From it come the group index, n − λ dn/dλ, and the dispersion of the group velocity, λ³/(2πc²) d²n/dλ². The lattice's part, which turns the dispersion negative in the infrared, is left out.

| Wavelength (nm) | Index | Group index | Dispersion (fs²/mm) |
| --- | --- | --- | --- |
| 355 | 1.747 | 2.010 | 689 |
| 405 | 1.719 | 1.896 | 488 |
| 486 | 1.693 | 1.802 | 331 |
| 589 | 1.677 | 1.744 | 237 |
| 656 | 1.670 | 1.723 | 201 |
| 1064 | 1.654 | 1.673 | 108 |
| 1550 | 1.650 | 1.658 | 71 |
| 2500 | 1.647 | 1.650 | 43 |

#### Excitons

The gap is indirect, so this is the exciton between the two band edges, and not the one that light makes directly. The band structure's run gave the edges' curvatures along x, y and z, as inverse masses in units of the free electron's: 0.037, 0.073, 0.005 for holes and 0.105, 0.052, 0.031 for electrons. Their means are 0.038 and 0.063, so the reduced mass is μ = 1/(0.038 + 0.063) = 9.901. With the electronic permittivity ε = 2.71, the hydrogen model binds an exciton by 13.606 eV × μ/ε² = 18378 meV, at a radius of 0.529 Å × ε/μ = 0.1 Å. That radius is under 8 Å, the least at which the model is trusted here, so the number only says that the exciton is tightly bound.

#### Error bars

Each value was found again from the coarser mesh's spectrum, and with the gap raised by its own error bar. Its error bar is the root of the sum of the two changes' squares. That covers the sampling of the Brillouin zone alone. The last column has each value with r²SCAN+rVV10's own gap, and so shows how much it hangs on the functional. Neither covers excitons, local fields or the lattice's motion.

|  | Finer mesh | Coarser mesh | Gap raised by its error bar | ± | With no shift |
| --- | --- | --- | --- | --- | --- |
| Mean electronic permittivity after the shift | 2.707 | 2.708 | 2.707 | 0.001 | 2.985 |
| Least principal permittivity | 2.690 | 2.690 | 2.689 | 0.001 | 2.965 |
| Greatest principal permittivity | 2.727 | 2.727 | 2.726 | 0.001 | 3.007 |
| Mean index at 589 nm | 1.6767 | 1.6768 | 1.6765 | 0.0002 | 1.7853 |
| Birefringence at 589 nm without local fields | 0.0115 | 0.0115 | 0.0115 | 0.0001 | 0.0130 |
| Abbe number | 29.4 | 29.4 | 29.4 | 0.0 | 17.2 |
| Energy at which absorption first reaches 1 per µm (eV) | 5.493 | 5.493 | 5.493 | 0.000 | 4.159 |
| Absorption 0.5 eV above the least direct gap (1/µm) | 12.05 | 12.10 | 12.06 | 0.05 | 9.30 |
| Absorption 1 eV above the least direct gap (1/µm) | 79.44 | 79.09 | 79.47 | 0.35 | 62.95 |
| Reflectance at 589 nm (%) | 6.39 | 6.39 | 6.39 | 0.00 | 7.95 |

The error bar of HSE06's gaps is the 0.0029 eV between its two meshes, and covers the mesh alone.

#### Limits

The shift rests on HSE06. Another hybrid can give another gap, which the error bars don't cover.

The exciton's radius is too small for the hydrogen model, so its binding is only a rough size.

Local fields differ between the axes, so they can change the birefringence by far more than its error bar here. A self-consistent response to a field includes them, and this spectrum doesn't.

Gaussians at a few k-points give the absorption just above the edge as separate bumps, and what they spill under the least direct gap is cut from ε₂ but kept in ε₁. So the onset and any thin film's efficiency are rough.



Further known sources of error: the limited number of empty bands.

## Carrier masses of HfMo3F22 (S1)

The bands are VASP's, in r²SCAN, with a Hubbard U where the polymorph has one.

The values are those of state S1, which stands for the polymorph.

### The bands

The cell, in Å, is the one relaxed in r²SCAN+rVV10, with 52 atoms. Tensors below are in its Cartesian frame, directions in square brackets are the nearest short multiples of its vectors, within 8°, and k-points are fractions of its reciprocal vectors.

```
    5.0097     0.0057     0.0031
   -2.4543     8.3920     0.0127
   -2.4876    -1.0365    16.7364
```

The density was found in r²SCAN without spin–orbit coupling, in VASP, with plane waves to 500 eV on a 6×3×2 mesh. rVV10, which serves the forces, is left out.

VASP printed these iterations, with the energy, its change and the residuals:

```
       N       E                     dE             d eps       ncg     rms          rms(c)
DAV:   1    -0.546042394100E+03   -0.54604E+03   -0.93031E+00 12840   0.156E+01    0.483E+01
DAV:   2    -0.545812883019E+03    0.22951E+00   -0.70797E-01 15496   0.632E+00    0.344E+01
DAV:   3    -0.546241297015E+03   -0.42841E+00   -0.11378E+00 15000   0.711E+00    0.774E+00
DAV:   4    -0.545777106107E+03    0.46419E+00   -0.60898E-01 14656   0.578E+00    0.251E+00
DAV:   5    -0.545792270151E+03   -0.15164E-01   -0.86463E-02 15184   0.123E+00    0.118E+00
DAV:   6    -0.545793355389E+03   -0.10852E-02   -0.25037E-03 13608   0.255E-01    0.952E-01
DAV:   7    -0.545793166163E+03    0.18923E-03   -0.11009E-03 13160   0.181E-01    0.498E-01
DAV:   8    -0.545792949298E+03    0.21687E-03   -0.63133E-05  6080   0.536E-02    0.167E-01
DAV:   9    -0.545792940734E+03    0.85643E-05   -0.31500E-05  5752   0.311E-02
   1 F= -.54579294E+03 E0= -.54579294E+03  d E =-.756132E-15
```

Transport needs the bands' slopes within a few kT of each edge, which a uniform mesh smooths over where a valley is narrow. So the levels were found on an 8×6×4 mesh. No band bends sharply enough near an edge to need a finer spacing there. The mesh has 100 distinct k-points. 53 valence and 18 conduction bands come within 1.2 eV of the edges, and BoltzTraP2 fitted each by a Fourier series that reaches 124 Å in real space. The density, the levels and the fit took 4307 s on 16 CPUs (AMD EPYC).

These are the levels in eV that VASP returned at those k-points, beginning with the nearest to either edge. V1 is the highest valence level and C1 the lowest conduction level.

| k | V3 | V2 | V1 | C1 | C2 | C3 |
| --- | --- | --- | --- | --- | --- | --- |
| (0.5, 0, 0.5) | −2.5509 | −2.3500 | −2.3439 | 1.8081 | 1.8101 | 1.8263 |
| (0.5, 0, 0) | −2.5506 | −2.3500 | −2.3442 | 1.7975 | 1.8220 | 1.8330 |
| (0.5, 0, 0.25) | −2.5509 | −2.3499 | −2.3440 | 1.8005 | 1.8207 | 1.8252 |
| (0, 0, 0) | −2.6203 | −2.3749 | −2.3643 | 1.7981 | 1.8038 | 1.8241 |
| (0, 0, 0.25) | −2.6200 | −2.3748 | −2.3644 | 1.7997 | 1.8052 | 1.8189 |
| (0.375, 0, −0.25) | −2.5540 | −2.3538 | −2.3464 | 1.8172 | 1.8309 | 1.8316 |
| (0.375, 0, 0) | −2.5539 | −2.3539 | −2.3465 | 1.8133 | 1.8291 | 1.8422 |
| (0.375, 0, 0.25) | −2.5536 | −2.3539 | −2.3466 | 1.8140 | 1.8298 | 1.8387 |
| (0.375, 0.167, −0.25) | −2.5573 | −2.3538 | −2.3466 | 1.8158 | 1.8229 | 1.8328 |
| (0.5, 0.167, 0) | −2.5527 | −2.3537 | −2.3483 | 1.8002 | 1.8209 | 1.8303 |
| (0.375, 0, 0.5) | −2.5537 | −2.3538 | −2.3467 | 1.8191 | 1.8284 | 1.8317 |
| (0.375, 0.167, 0) | −2.5569 | −2.3541 | −2.3467 | 1.8104 | 1.8305 | 1.8356 |
| (0.375, 0.167, 0.5) | −2.5572 | −2.3539 | −2.3467 | 1.8128 | 1.8263 | 1.8320 |
| (0.375, 0.167, 0.25) | −2.5568 | −2.3541 | −2.3469 | 1.8091 | 1.8301 | 1.8372 |
| (0.5, 0.167, 0.25) | −2.5530 | −2.3536 | −2.3484 | 1.8007 | 1.8202 | 1.8254 |
| (0, 0, 0.5) | −2.6197 | −2.3747 | −2.3646 | 1.8015 | 1.8058 | 1.8163 |
| (0, 0.167, −0.25) | −2.6128 | −2.3729 | −2.3612 | 1.8015 | 1.8125 | 1.8224 |
| (0.5, 0.167, 0.5) | −2.5526 | −2.3536 | −2.3482 | 1.8060 | 1.8161 | 1.8220 |
| (0.5, 0.167, −0.25) | −2.5526 | −2.3536 | −2.3483 | 1.8047 | 1.8187 | 1.8233 |
| (0, 0.167, 0) | −2.6126 | −2.3729 | −2.3613 | 1.8020 | 1.8107 | 1.8234 |
| (0.5, 0.5, 0.5) | −2.5622 | −2.3650 | −2.3619 | 1.8020 | 1.8112 | 1.8220 |
| (0.5, 0.5, 0.25) | −2.5621 | −2.3649 | −2.3622 | 1.8027 | 1.8099 | 1.8228 |
| (0.5, 0.333, 0.25) | −2.5583 | −2.3611 | −2.3573 | 1.8029 | 1.8141 | 1.8227 |
| (0.5, 0.333, 0.5) | −2.5583 | −2.3614 | −2.3573 | 1.8039 | 1.8150 | 1.8219 |
| (0.5, 0.333, 0) | −2.5584 | −2.3611 | −2.3573 | 1.8041 | 1.8127 | 1.8262 |
| (0.25, 0.167, 0) | −2.5669 | −2.3595 | −2.3508 | 1.8298 | 1.8351 | 1.8398 |
| (0.25, 0.167, 0.25) | −2.5669 | −2.3596 | −2.3508 | 1.8301 | 1.8358 | 1.8418 |
| (0.5, 0.5, 0) | −2.5618 | −2.3648 | −2.3622 | 1.8044 | 1.8075 | 1.8244 |
| (0.25, 0.167, 0.5) | −2.5672 | −2.3595 | −2.3509 | 1.8259 | 1.8375 | 1.8409 |
| (0.25, 0.167, −0.25) | −2.5671 | −2.3594 | −2.3509 | 1.8256 | 1.8363 | 1.8417 |
| (0.5, 0.333, −0.25) | −2.5585 | −2.3614 | −2.3575 | 1.8050 | 1.8142 | 1.8243 |
| (0, 0.167, 0.5) | −2.6126 | −2.3731 | −2.3616 | 1.8054 | 1.8117 | 1.8171 |
| (0.25, 0.333, 0) | −2.5659 | −2.3614 | −2.3520 | 1.8294 | 1.8312 | 1.8411 |
| (0.25, 0.333, 0.25) | −2.5660 | −2.3615 | −2.3523 | 1.8263 | 1.8337 | 1.8467 |
| (0.25, 0.333, −0.25) | −2.5661 | −2.3614 | −2.3523 | 1.8250 | 1.8338 | 1.8418 |
| (0.25, 0.333, 0.5) | −2.5663 | −2.3615 | −2.3524 | 1.8234 | 1.8350 | 1.8438 |
| (0, 0.167, 0.25) | −2.6123 | −2.3731 | −2.3617 | 1.8063 | 1.8090 | 1.8178 |
| (0.375, −0.167, 0) | −2.5566 | −2.3594 | −2.3531 | 1.8173 | 1.8262 | 1.8379 |
| (0.375, −0.167, −0.25) | −2.5565 | −2.3596 | −2.3532 | 1.8196 | 1.8269 | 1.8362 |
| (0.375, −0.167, 0.25) | −2.5565 | −2.3595 | −2.3533 | 1.8181 | 1.8270 | 1.8374 |
| (0.375, −0.167, 0.5) | −2.5564 | −2.3597 | −2.3534 | 1.8208 | 1.8277 | 1.8350 |
| (0.375, 0.333, 0) | −2.5602 | −2.3597 | −2.3538 | 1.8122 | 1.8259 | 1.8317 |
| (0.375, 0.333, 0.5) | −2.5603 | −2.3594 | −2.3538 | 1.8105 | 1.8241 | 1.8295 |
| (0.375, 0.333, −0.25) | −2.5602 | −2.3595 | −2.3538 | 1.8148 | 1.8211 | 1.8317 |
| (0.375, 0.333, 0.25) | −2.5605 | −2.3596 | −2.3539 | 1.8093 | 1.8253 | 1.8316 |
| (0.125, 0, −0.25) | −2.5982 | −2.3705 | −2.3626 | 1.8075 | 1.8171 | 1.8285 |
| (0.125, 0.333, 0.5) | −2.5819 | −2.3643 | −2.3541 | 1.8191 | 1.8318 | 1.8339 |
| (0.125, 0.333, 0.25) | −2.5815 | −2.3641 | −2.3542 | 1.8220 | 1.8283 | 1.8334 |
| (0.125, 0, 0) | −2.5982 | −2.3704 | −2.3628 | 1.8079 | 1.8148 | 1.8306 |
| (0, 0.5, 0.5) | −2.5992 | −2.3655 | −2.3545 | 1.8154 | 1.8253 | 1.8318 |
| (0.125, 0.333, 0) | −2.5812 | −2.3642 | −2.3545 | 1.8183 | 1.8313 | 1.8363 |
| (0.125, 0.333, −0.25) | −2.5817 | −2.3643 | −2.3545 | 1.8166 | 1.8333 | 1.8369 |
| (0, 0.5, 0.25) | −2.5994 | −2.3653 | −2.3548 | 1.8147 | 1.8265 | 1.8323 |
| (0, 0.5, 0) | −2.5993 | −2.3652 | −2.3551 | 1.8142 | 1.8272 | 1.8337 |
| (0.25, 0, 0) | −2.5705 | −2.3621 | −2.3552 | 1.8278 | 1.8327 | 1.8427 |
| (0.25, 0, 0.5) | −2.5703 | −2.3620 | −2.3552 | 1.8276 | 1.8335 | 1.8400 |
| (0.125, 0.5, 0.25) | −2.5775 | −2.3660 | −2.3553 | 1.8216 | 1.8295 | 1.8377 |
| (0.125, 0.5, 0.5) | −2.5777 | −2.3661 | −2.3553 | 1.8208 | 1.8294 | 1.8375 |
| (0.25, 0, 0.25) | −2.5702 | −2.3621 | −2.3553 | 1.8310 | 1.8331 | 1.8387 |
| (0.25, 0, −0.25) | −2.5704 | −2.3621 | −2.3554 | 1.8256 | 1.8331 | 1.8429 |
| (0.125, −0.167, 0) | −2.5904 | −2.3720 | −2.3641 | 1.8090 | 1.8164 | 1.8308 |
| (0.125, 0.5, 0) | −2.5771 | −2.3661 | −2.3555 | 1.8205 | 1.8299 | 1.8379 |
| (0.125, 0.5, −0.25) | −2.5772 | −2.3660 | −2.3556 | 1.8198 | 1.8298 | 1.8379 |
| (0, 0.333, −0.25) | −2.6026 | −2.3681 | −2.3564 | 1.8098 | 1.8255 | 1.8260 |
| (0, 0.333, 0.5) | −2.6026 | −2.3680 | −2.3563 | 1.8131 | 1.8210 | 1.8245 |
| (0, 0.333, 0) | −2.6027 | −2.3681 | −2.3568 | 1.8099 | 1.8253 | 1.8256 |
| (0, 0.333, 0.25) | −2.6026 | −2.3680 | −2.3567 | 1.8131 | 1.8210 | 1.8240 |
| (0.125, 0.167, −0.25) | −2.5919 | −2.3671 | −2.3575 | 1.8103 | 1.8260 | 1.8333 |
| (0.125, 0.167, 0.5) | −2.5922 | −2.3672 | −2.3574 | 1.8136 | 1.8259 | 1.8281 |
| (0.125, 0.167, 0) | −2.5916 | −2.3668 | −2.3575 | 1.8121 | 1.8228 | 1.8324 |
| (0.125, 0.167, 0.25) | −2.5921 | −2.3669 | −2.3575 | 1.8185 | 1.8195 | 1.8272 |
| (0.125, −0.167, −0.25) | −2.5902 | −2.3721 | −2.3642 | 1.8111 | 1.8169 | 1.8251 |
| (0.125, 0, 0.5) | −2.5980 | −2.3706 | −2.3628 | 1.8112 | 1.8177 | 1.8233 |
| (0.125, −0.167, 0.25) | −2.5903 | −2.3721 | −2.3644 | 1.8112 | 1.8178 | 1.8248 |
| (0.25, 0.5, 0) | −2.5694 | −2.3658 | −2.3581 | 1.8274 | 1.8284 | 1.8465 |
| (0.25, 0.5, 0.5) | −2.5696 | −2.3658 | −2.3581 | 1.8225 | 1.8306 | 1.8465 |
| (0.25, 0.5, 0.25) | −2.5696 | −2.3659 | −2.3582 | 1.8242 | 1.8300 | 1.8482 |
| (0.25, 0.5, −0.25) | −2.5694 | −2.3659 | −2.3582 | 1.8244 | 1.8297 | 1.8454 |
| (0.125, 0, 0.25) | −2.5979 | −2.3708 | −2.3629 | 1.8125 | 1.8147 | 1.8238 |
| (0.375, 0.5, 0.25) | −2.5603 | −2.3640 | −2.3620 | 1.8126 | 1.8194 | 1.8297 |
| (0.375, 0.5, 0.5) | −2.5600 | −2.3641 | −2.3621 | 1.8126 | 1.8201 | 1.8272 |
| (0.125, −0.333, 0) | −2.5811 | −2.3701 | −2.3599 | 1.8156 | 1.8239 | 1.8357 |
| (0.125, −0.333, 0.25) | −2.5815 | −2.3703 | −2.3600 | 1.8166 | 1.8242 | 1.8319 |
| (0.125, −0.333, 0.5) | −2.5813 | −2.3703 | −2.3600 | 1.8192 | 1.8226 | 1.8287 |
| (0.125, −0.333, −0.25) | −2.5812 | −2.3700 | −2.3600 | 1.8173 | 1.8234 | 1.8308 |
| (0.375, 0.5, 0) | −2.5600 | −2.3642 | −2.3621 | 1.8143 | 1.8220 | 1.8297 |
| (0.375, −0.333, 0.25) | −2.5605 | −2.3646 | −2.3612 | 1.8166 | 1.8205 | 1.8326 |
| (0.375, −0.333, 0.5) | −2.5602 | −2.3646 | −2.3612 | 1.8172 | 1.8213 | 1.8323 |
| (0.375, −0.333, −0.25) | −2.5601 | −2.3646 | −2.3612 | 1.8182 | 1.8223 | 1.8309 |
| (0.375, −0.333, 0) | −2.5604 | −2.3647 | −2.3613 | 1.8172 | 1.8219 | 1.8308 |
| (0.375, 0.5, −0.25) | −2.5598 | −2.3643 | −2.3622 | 1.8149 | 1.8212 | 1.8273 |
| (0.25, −0.167, 0.25) | −2.5728 | −2.3656 | −2.3621 | 1.8270 | 1.8291 | 1.8406 |
| (0.25, −0.167, 0) | −2.5731 | −2.3655 | −2.3622 | 1.8256 | 1.8295 | 1.8427 |
| (0.25, −0.167, 0.5) | −2.5726 | −2.3655 | −2.3622 | 1.8265 | 1.8289 | 1.8426 |
| (0.125, −0.167, 0.5) | −2.5903 | −2.3722 | −2.3645 | 1.8158 | 1.8169 | 1.8196 |
| (0.25, −0.167, −0.25) | −2.5727 | −2.3654 | −2.3623 | 1.8252 | 1.8293 | 1.8457 |
| (0.25, −0.333, 0.5) | −2.5719 | −2.3674 | −2.3637 | 1.8236 | 1.8282 | 1.8458 |
| (0.25, −0.333, −0.25) | −2.5719 | −2.3672 | −2.3637 | 1.8250 | 1.8278 | 1.8483 |
| (0.25, −0.333, 0) | −2.5724 | −2.3673 | −2.3639 | 1.8261 | 1.8275 | 1.8456 |
| (0.25, −0.333, 0.25) | −2.5722 | −2.3675 | −2.3640 | 1.8244 | 1.8283 | 1.8444 |

BoltzTraP2 returned −2.3439 eV for the valence band's top and 1.7974 eV for the conduction band's bottom. Their difference is a gap of 4.141 eV, against 4.149 eV in the run that relaxed the cell, which had rVV10 and other settings. A semilocal gap is too narrow, and a hybrid functional widens it by mixing in exact exchange. In separate runs in our DFT code, the dielectric-dependent hybrid of r²SCAN made this state's gap 4.079 eV wider than r²SCAN did, so for transport the two sides were moved that much further apart. That matters only for carriers that heat excites across it, and leaves the masses as they are.

A series can swing between its points, so 32 further k-points beside the edges were calculated and kept out of the fit:

| k | V1 calculated | V1 fitted | C1 calculated | C1 fitted |
| --- | --- | --- | --- | --- |
| (0.004, −0.012, −0.011) | −2.3642 | −2.3643 | 1.7982 | 1.7981 |
| (−0.02, −0.009, 0.028) | −2.3642 | −2.3642 | 1.7984 | 1.7983 |
| (−0.012, 0.032, −0.071) | −2.3642 | −2.3642 | 1.7983 | 1.7983 |
| (−0.051, 0.059, 0.057) | −2.3643 | −2.3643 | 1.8001 | 1.7999 |
| (0.004, −0.012, 0.239) | −2.3644 | −2.3644 | 1.7994 | 1.7995 |
| (−0.02, −0.009, 0.278) | −2.3644 | −2.3643 | 1.7996 | 1.7998 |
| (−0.012, 0.032, 0.179) | −2.3643 | −2.3643 | 1.7995 | 1.7995 |
| (−0.051, 0.059, 0.307) | −2.3645 | −2.3644 | 1.8024 | 1.8027 |
| (0.379, −0.012, −0.011) | −2.3466 | −2.3466 | 1.8129 | 1.8129 |
| (0.355, −0.009, 0.028) | −2.3476 | −2.3477 | 1.8178 | 1.8175 |
| (0.363, 0.032, −0.071) | −2.3465 | −2.3464 | 1.8160 | 1.8160 |
| (0.324, 0.059, 0.057) | −2.3480 | −2.3480 | 1.8229 | 1.8225 |
| (0.379, −0.012, −0.261) | −2.3465 | −2.3465 | 1.8168 | 1.8170 |
| (0.355, −0.009, −0.222) | −2.3478 | −2.3477 | 1.8211 | 1.8202 |
| (0.363, 0.032, −0.321) | −2.3464 | −2.3464 | 1.8209 | 1.8197 |
| (0.324, 0.059, −0.193) | −2.3480 | −2.3480 | 1.8257 | 1.8236 |
| (−0.496, −0.012, −0.011) | −2.3442 | −2.3442 | 1.7975 | 1.7975 |
| (0.48, −0.009, 0.028) | −2.3442 | −2.3443 | 1.7980 | 1.7980 |
| (0.488, 0.032, −0.071) | −2.3442 | −2.3443 | 1.7981 | 1.7980 |
| (0.449, 0.059, 0.057) | −2.3446 | −2.3445 | 1.7996 | 1.7993 |
| (−0.496, −0.012, 0.239) | −2.3440 | −2.3440 | 1.8005 | 1.8005 |
| (0.48, −0.009, 0.278) | −2.3441 | −2.3441 | 1.8015 | 1.8018 |
| (0.488, 0.032, 0.179) | −2.3442 | −2.3442 | 1.7987 | 1.7983 |
| (0.449, 0.059, 0.307) | −2.3443 | −2.3445 | 1.8025 | 1.8029 |
| (−0.496, −0.012, 0.489) | −2.3439 | −2.3439 | 1.8081 | 1.8081 |
| (0.48, −0.009, −0.472) | −2.3440 | −2.3440 | 1.8080 | 1.8082 |
| (0.488, 0.032, 0.429) | −2.3440 | −2.3440 | 1.8053 | 1.8066 |
| (0.449, 0.059, −0.443) | −2.3442 | −2.3443 | 1.8099 | 1.8088 |
| (−0.496, 0.155, −0.011) | −2.3479 | −2.3478 | 1.8001 | 1.8002 |
| (0.48, 0.158, 0.028) | −2.3475 | −2.3475 | 1.7995 | 1.7991 |
| (0.488, 0.199, −0.071) | −2.3495 | −2.3496 | 1.8018 | 1.8018 |
| (0.449, 0.226, 0.057) | −2.3500 | −2.3500 | 1.8016 | 1.8012 |

Over all the bands, weighted by how near each level is to its edge, the root mean square miss is 0.9 meV. The series doesn't overshoot the calculated edges.

### Valleys and band edges

A valley is a minimum of a band's distance from the gap. Minima with a barrier of under 15 meV between them count as one valley, which is placed at a point of symmetry if it holds one, and its depth is that of its lowest point. These lie within 0.3 eV of their edge. Copies are those that symmetry makes, less any that are joined in that way, and more copies or bands hold more carriers at the same energy.

| Carriers | k | Depth (eV) | Copies | Bands |
| --- | --- | --- | --- | --- |
| holes | (0.5, 0, 0.5) | 0.000 | 1 | 1 |
| holes | (0.5, 0, 0) | 0.006 | 1 | 1 |
| holes | (0.5, 0, 0) | 0.207 | 1 | 1 |
| holes | (0.5, 0, 0.5) | 0.220 | 1 | 1 |
| holes | (0, 0.5, 0.5) | 0.291 | 1 | 1 |
| electrons | (0.5, 0, 0) | 0.000 | 1 | 1 |
| electrons | (0, 0, 0) | 0.001 | 1 | 2 |
| electrons | (0.5, 0.5, 0) | 0.010 | 1 | 1 |
| electrons | (0, 0, 0.5) | 0.017 | 1 | 1 |
| electrons | (0.5, 0.5, 0.5) | 0.024 | 1 | 2 |
| electrons | (0, 0, 0) | 0.029 | 1 | 1 |
| electrons | (0.5, 0.5, 0) | 0.040 | 1 | 1 |
| electrons | (0.5, 0.5, 0.5) | 0.056 | 1 | 2 |
| electrons | (0.5, 0.5, 0) | 0.080 | 1 | 3 |
| electrons | (0.5, 0, 0) | 0.114 | 1 | 1 |

The highest valence band is 0.02 eV wide among the calculated points, and the lowest conduction band 0.03 eV.

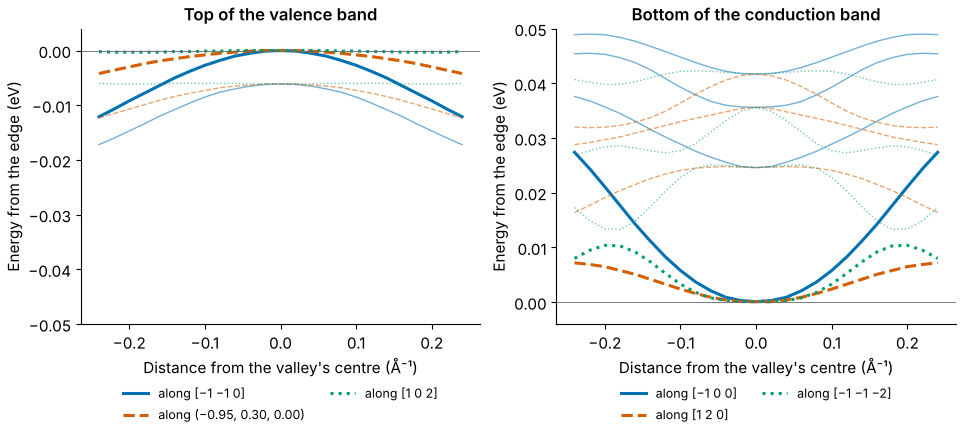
The interpolated bands of HfMo3F22 (S1) near each edge, in r²SCAN, along the three principal axes of that side's conductivity. Thick lines are the band at the edge, and thin ones any of the next three that come into view. The two panels have their own scales.

The band at the holes' edge, in eV from that edge, through k = (0.5, 0, 0.5):

| Distance (Å⁻¹) | Along [−1 −1 0] | Along (−0.95, 0.30, 0.00) | Along [1 0 2] |
| --- | --- | --- | --- |
| −0.24 | −0.0121 | −0.0042 | −0.0002 |
| −0.22 | −0.0107 | −0.0036 | −0.0003 |
| −0.20 | −0.0092 | −0.0030 | −0.0003 |
| −0.18 | −0.0078 | −0.0024 | −0.0003 |
| −0.16 | −0.0064 | −0.0019 | −0.0003 |
| −0.14 | −0.0050 | −0.0015 | −0.0002 |
| −0.12 | −0.0038 | −0.0011 | −0.0002 |
| −0.10 | −0.0027 | −0.0008 | −0.0001 |
| −0.08 | −0.0018 | −0.0005 | −0.0001 |
| −0.06 | −0.0010 | −0.0003 | 0.0000 |
| −0.04 | −0.0005 | −0.0001 | 0.0000 |
| −0.02 | −0.0001 | 0.0000 | 0.0000 |
| 0.00 | 0.0000 | 0.0000 | 0.0000 |
| 0.02 | −0.0001 | 0.0000 | 0.0000 |
| 0.04 | −0.0005 | −0.0001 | 0.0000 |
| 0.06 | −0.0010 | −0.0003 | 0.0000 |
| 0.08 | −0.0018 | −0.0005 | −0.0001 |
| 0.10 | −0.0027 | −0.0008 | −0.0001 |
| 0.12 | −0.0038 | −0.0011 | −0.0002 |
| 0.14 | −0.0050 | −0.0015 | −0.0002 |
| 0.16 | −0.0064 | −0.0019 | −0.0003 |
| 0.18 | −0.0078 | −0.0024 | −0.0003 |
| 0.20 | −0.0092 | −0.0030 | −0.0003 |
| 0.22 | −0.0107 | −0.0036 | −0.0003 |
| 0.24 | −0.0121 | −0.0042 | −0.0002 |

Its rise is its mean move away from the gap at ±0.04 Å⁻¹, and a parabola has m/mₑ = 3.81 eV Å² × k² over that rise. These masses are the fitted series' at this one point, and the next section's average over all the warm carriers. A rise that is smaller than the fit's miss of 0.9 meV gives only a rough one.

| Along | Rise (meV) | Mass (mₑ) |
| --- | --- | --- |
| [−1 −1 0] | 0.50 | 12 |
| (−0.95, 0.30, 0.00) | 0.10 | flat |
| [1 0 2] | 0.00 | flat |

The band at the electrons' edge, in eV from that edge, through k = (0.5, 0, 0):

| Distance (Å⁻¹) | Along [−1 0 0] | Along [1 2 0] | Along [−1 −1 −2] |
| --- | --- | --- | --- |
| −0.24 | 0.0274 | 0.0072 | 0.0080 |
| −0.22 | 0.0244 | 0.0069 | 0.0095 |
| −0.20 | 0.0211 | 0.0065 | 0.0104 |
| −0.18 | 0.0177 | 0.0058 | 0.0103 |
| −0.16 | 0.0143 | 0.0051 | 0.0092 |
| −0.14 | 0.0112 | 0.0042 | 0.0074 |
| −0.12 | 0.0083 | 0.0033 | 0.0053 |
| −0.10 | 0.0058 | 0.0024 | 0.0033 |
| −0.08 | 0.0037 | 0.0016 | 0.0018 |
| −0.06 | 0.0021 | 0.0009 | 0.0008 |
| −0.04 | 0.0009 | 0.0004 | 0.0003 |
| −0.02 | 0.0003 | 0.0001 | 0.0001 |
| 0.00 | 0.0001 | 0.0001 | 0.0001 |
| 0.02 | 0.0003 | 0.0001 | 0.0001 |
| 0.04 | 0.0009 | 0.0004 | 0.0003 |
| 0.06 | 0.0021 | 0.0009 | 0.0008 |
| 0.08 | 0.0037 | 0.0016 | 0.0018 |
| 0.10 | 0.0058 | 0.0024 | 0.0033 |
| 0.12 | 0.0083 | 0.0033 | 0.0053 |
| 0.14 | 0.0112 | 0.0042 | 0.0074 |
| 0.16 | 0.0143 | 0.0051 | 0.0092 |
| 0.18 | 0.0177 | 0.0058 | 0.0103 |
| 0.20 | 0.0211 | 0.0065 | 0.0104 |
| 0.22 | 0.0244 | 0.0069 | 0.0095 |
| 0.24 | 0.0274 | 0.0072 | 0.0080 |

Its rises and masses are found in the same way. A rise that is smaller than the fit's miss gives only a rough mass.

| Along | Rise (meV) | Mass (mₑ) |
| --- | --- | --- |
| [−1 0 0] | 0.80 | 7.6 |
| [1 2 0] | 0.30 | 20 |
| [−1 −1 −2] | 0.20 | flat |

### Effective masses

The mass that counts for conduction averages over every valley and band that the carriers occupy. With one time τ between collisions, σ = ne²τ/m, so the calculated σ/τ and n give the tensor 1/m without any knowledge of τ.

For holes at 300 K, BoltzTraP2 returned these densities and conductivities, with σ/τ in 10¹⁶ S/(m s):

| Fermi level into the band (eV) | Holes per cm³ | xx | xy | xz | yy | yz | zz |
| --- | --- | --- | --- | --- | --- | --- | --- |
| −0.320 | 1.32×10¹⁶ | 0.0001 | 0.0001 | 0.0000 | 0.0003 | 0.0000 | 0.0000 |
| −0.300 | 2.86×10¹⁶ | 0.0002 | 0.0001 | 0.0000 | 0.0006 | 0.0000 | 0.0000 |
| −0.280 | 6.20×10¹⁶ | 0.0005 | 0.0003 | 0.0000 | 0.0013 | 0.0000 | 0.0000 |
| −0.260 | 1.34×10¹⁷ | 0.0010 | 0.0007 | 0.0000 | 0.0028 | 0.0000 | 0.0000 |
| −0.240 | 2.92×10¹⁷ | 0.0021 | 0.0014 | 0.0000 | 0.0062 | 0.0000 | 0.0000 |
| −0.220 | 6.32×10¹⁷ | 0.0046 | 0.0031 | 0.0000 | 0.0133 | 0.0000 | 0.0000 |
| −0.200 | 1.37×10¹⁸ | 0.0100 | 0.0067 | 0.0000 | 0.0289 | 0.0001 | 0.0001 |
| −0.180 | 2.97×10¹⁸ | 0.0216 | 0.0145 | 0.0001 | 0.0626 | 0.0001 | 0.0001 |
| −0.160 | 6.43×10¹⁸ | 0.0469 | 0.0314 | 0.0001 | 0.1355 | 0.0003 | 0.0002 |
| −0.140 | 1.39×10¹⁹ | 0.1013 | 0.0679 | 0.0003 | 0.2929 | 0.0006 | 0.0005 |
| −0.120 | 3.01×10¹⁹ | 0.2183 | 0.1463 | 0.0007 | 0.6307 | 0.0013 | 0.0011 |
| −0.100 | 6.48×10¹⁹ | 0.4670 | 0.3131 | 0.0014 | 1.3484 | 0.0027 | 0.0024 |

Between those rows, the 1.0×10¹⁷ holes per cm³ of a net doping of 10¹⁷ have this σ/τ, in the same unit:

```
    0.000730     0.000489     0.000002
    0.000489     0.002111     0.000004
    0.000002     0.000004     0.000004
```

Dividing by ne²/mₑ = 0.2818, also in that unit, gives 1/m in 1/mₑ:

```
    0.00259     0.00174     0.00001
    0.00174     0.00749     0.00002
    0.00001     0.00002     0.00001
```

Its principal masses are over 30 along [1 1 0], over 30 along (0.95, −0.30, 0.00) and over 30 along [1 0 2]. The conductivity mass of grains side by side is their harmonic mean, 297 mₑ, which says only that the band is flat and its carriers are localised. The Fermi level lies 0.268 eV from the edge, inside the gap, where one parabolic band of free electrons would hold 8.00×10¹⁴ per cm³. The density-of-states mass is therefore (1.00×10¹⁷/8.00×10¹⁴)^(2/3) = 25.0 mₑ.

With four different tenths of the k-points left out of the fit, though never the two at the edges, the conductivity mass is 297.5, 297.2, 296.8 and 298.0. Its largest change, 0.82 mₑ, is taken as the error from the sampling.

For electrons at 300 K, BoltzTraP2 returned these densities and conductivities, with σ/τ in 10¹⁶ S/(m s):

| Fermi level into the band (eV) | Electrons per cm³ | xx | xy | xz | yy | yz | zz |
| --- | --- | --- | --- | --- | --- | --- | --- |
| −0.330 | 1.30×10¹⁶ | 0.0009 | 0.0000 | 0.0000 | 0.0002 | 0.0000 | 0.0002 |
| −0.310 | 2.83×10¹⁶ | 0.0019 | 0.0000 | 0.0000 | 0.0005 | 0.0000 | 0.0004 |
| −0.290 | 6.13×10¹⁶ | 0.0042 | 0.0000 | 0.0001 | 0.0012 | 0.0000 | 0.0008 |
| −0.270 | 1.33×10¹⁷ | 0.0091 | 0.0000 | 0.0002 | 0.0025 | −0.0001 | 0.0017 |
| −0.250 | 2.88×10¹⁷ | 0.0198 | 0.0000 | 0.0004 | 0.0054 | −0.0002 | 0.0036 |
| −0.230 | 6.24×10¹⁷ | 0.0429 | 0.0000 | 0.0008 | 0.0117 | −0.0004 | 0.0079 |
| −0.210 | 1.35×10¹⁸ | 0.0929 | 0.0000 | 0.0018 | 0.0254 | −0.0009 | 0.0170 |
| −0.190 | 2.93×10¹⁸ | 0.2014 | −0.0001 | 0.0039 | 0.0551 | −0.0019 | 0.0369 |
| −0.170 | 6.36×10¹⁸ | 0.4363 | −0.0002 | 0.0084 | 0.1194 | −0.0041 | 0.0799 |
| −0.150 | 1.38×10¹⁹ | 0.9445 | −0.0004 | 0.0181 | 0.2586 | −0.0088 | 0.1730 |
| −0.130 | 2.98×10¹⁹ | 2.0418 | −0.0008 | 0.0392 | 0.5591 | −0.0190 | 0.3739 |
| −0.110 | 6.44×10¹⁹ | 4.4004 | −0.0019 | 0.0844 | 1.2052 | −0.0408 | 0.8056 |

Between those rows, the 1.0×10¹⁷ electrons per cm³ of a net doping of 10¹⁷ have this σ/τ, in the same unit:

```
    0.006868    -0.000003     0.000132
   -0.000003     0.001880    -0.000064
    0.000132    -0.000064     0.001258
```

Dividing by ne²/mₑ = 0.2818, also in that unit, gives 1/m in 1/mₑ:

```
    0.02437    -0.00001     0.00047
   -0.00001     0.00667    -0.00023
    0.00047    -0.00023     0.00446
```

Its principal masses are over 30 along [1 0 0], over 30 along [1 2 0] and over 30 along [1 1 2]. The conductivity mass of grains side by side is their harmonic mean, 84.5 mₑ, which says only that the band is flat and its carriers are localised. The Fermi level lies 0.277 eV from the edge, inside the gap, where one parabolic band of free electrons would hold 5.50×10¹⁴ per cm³. The density-of-states mass is therefore (1.00×10¹⁷/5.50×10¹⁴)^(2/3) = 32.1 mₑ.

With four different tenths of the k-points left out of the fit, though never the two at the edges, the conductivity mass is 85.46, 85.19, 84.96 and 85.32. Its largest change, 0.97 mₑ, is taken as the error from the sampling. BoltzTraP2's four fits and sums, for both carriers, took 50 s on 4 CPUs (Intel Xeon).

Hotter carriers reach further from the edge, where a band is no longer a parabola and other valleys begin:

| Carriers | T (K) | Lightest | Middle | Heaviest | Conductivity mass | Density-of-states mass |
| --- | --- | --- | --- | --- | --- | --- |
| holes | 300 | over 30 | over 30 | over 30 | over 30 | 25.0 |
| holes | 600 | over 30 | over 30 | over 30 | over 30 | 15.3 |
| holes | 900 | over 30 | over 30 | over 30 | over 30 | 11.5 |
| electrons | 300 | over 30 | over 30 | over 30 | over 30 | over 30 |
| electrons | 600 | over 30 | over 30 | over 30 | over 30 | 27.8 |
| electrons | 900 | over 30 | over 30 | over 30 | over 30 | 24.2 |

### The undoped crystal

A band holds carriers as N = 2(m kT/2πħ²)^(3/2) levels at its edge would, with m the density-of-states mass above. Heat then excites nᵢ = √(N_c N_v) exp(−E_g/2kT) of each kind. The gap is 4.141 + 4.079 = 8.220 eV, with the correction from the dielectric-dependent hybrid of r²SCAN, and is kept at its value for atoms at rest. Hybrids differ in how much exact exchange they mix in, and so in the gap. In the calculation of this polymorph's optics, HSE06 widens it by 5.476 − 4.148 = 1.328 eV. That would multiply nᵢ at 300 K by exp((4.079 − 1.328) eV/2kT), which is about 1.3×10²³, and shows how uncertain nᵢ is.

| T (K) | N_c (per cm³) | N_v (per cm³) | E_g/2kT | nᵢ (per cm³) | Fermi level above the valence top (eV) |
| --- | --- | --- | --- | --- | --- |
| 300 | 4.56×10²¹ | 3.14×10²¹ | 158.99 | 3.39×10⁻⁴⁸ | 4.105 |
| 600 | 1.04×10²² | 4.26×10²¹ | 79.49 | 1.99×10⁻¹³ | 4.087 |
| 900 | 1.56×10²² | 5.06×10²¹ | 53.00 | 0.0855 | 4.067 |

### Limits

A mass's error bar is its largest change when a tenth of the k-points is left out of the fit. That covers the sampling alone, and not the functional or the model. Spin–orbit coupling is left out of S1, though heavy elements make up much of a band edge in the run that relaxed the cell, so that side's mass is uncertain. No Boltzmann mobility is given for holes. The holes' conductivity mass is over 3 electron masses, so they would go only about an atomic spacing between collisions, and band transport doesn't describe them. No Boltzmann mobility is given for electrons. The electrons' conductivity mass is over 3 electron masses, so they would go only about an atomic spacing between collisions, and band transport doesn't describe them. Whether the crystal can be doped is a question for its defects.

## Thermoelectric transport in HfMo3F22 (S1)

The bands are VASP's, in r²SCAN, with a Hubbard U where the polymorph has one.

The values are those of state S1, which stands for the polymorph. The bands, and any rates of scattering, are those of the calculation of the carriers.

### From the bands alone

The Seebeck coefficient S is the mean entropy that a carrier takes with it, over its charge. It depends on how the time between collisions changes with energy, and not on its size, so with few carriers, all of one kind, the bands nearly settle it. Rigid bands are filled to each doping. Two simple models show how much it hangs on the scattering: one time for all carriers, and a rate in proportion to the density of states, as sound waves give. σ/τ is the conductivity for each second of that one time. A mean S is tr(σS)/tr σ, in which each direction counts by its conductivity, so off-diagonal terms can put it outside the three entries shown. The second model's rate can turn the sign of S, which is that model's doing and no prediction. Where heat excites about as many carriers as the doping gives, electrons and holes cancel in S, which then hangs on the gap and on the ratio of their times.

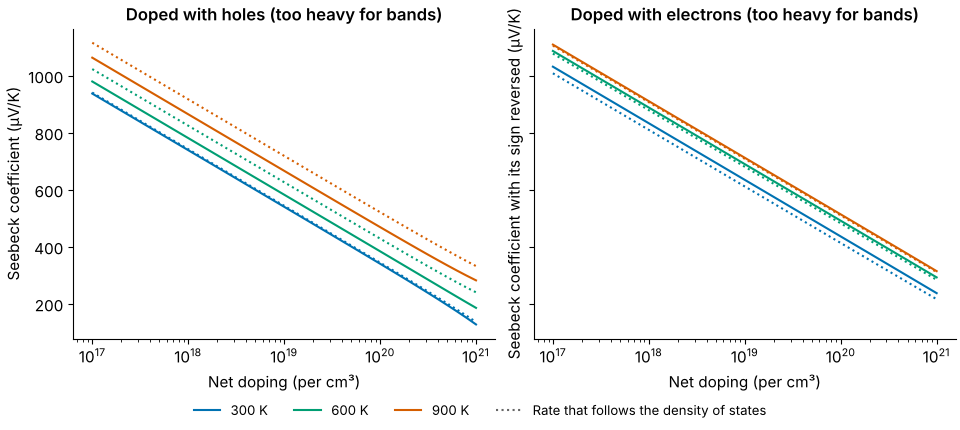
The Seebeck coefficient of HfMo3F22 (S1) from its bands alone, for grains side by side. Solid lines give every carrier the same time between collisions, and dotted ones a rate of scattering in proportion to the density of states. Where the carriers are too heavy for bands, the values are only formal.

With holes, which are too heavy for band transport, so that these are formal values, BoltzTraP2's sums give the following, with S in μV/K:

| T (K) | Net doping per cm³ | Fermi level into the band (eV) | S xx | S yy | S zz | Mean S | Mean S in the second model | σ/τ (S/(m s)) |
| --- | --- | --- | --- | --- | --- | --- | --- | --- |
| 300 | 10¹⁷ | −0.268 | +944 | +934 | +939 | +937 | +941 | 9.48×10¹² |
| 300 | 3×10¹⁷ | −0.239 | +849 | +840 | +845 | +843 | +846 | 2.84×10¹³ |
| 300 | 10¹⁸ | −0.208 | +745 | +736 | +741 | +739 | +742 | 9.48×10¹³ |
| 300 | 3×10¹⁸ | −0.180 | +651 | +641 | +646 | +644 | +648 | 2.84×10¹⁴ |
| 300 | 10¹⁹ | −0.149 | +547 | +537 | +542 | +540 | +544 | 9.46×10¹⁴ |
| 300 | 3×10¹⁹ | −0.120 | +452 | +442 | +447 | +445 | +449 | 2.83×10¹⁵ |
| 300 | 10²⁰ | −0.089 | +347 | +337 | +343 | +341 | +345 | 9.29×10¹⁵ |
| 300 | 3×10²⁰ | −0.059 | +250 | +240 | +245 | +243 | +248 | 2.67×10¹⁶ |
| 300 | 10²¹ | −0.024 | +136 | +124 | +130 | +128 | +136 | 7.60×10¹⁶ |
| 600 | 10¹⁷ | −0.551 | +1054 | +951 | +1186 | +980 | +1023 | 4.99×10¹² |
| 600 | 3×10¹⁷ | −0.494 | +959 | +857 | +1091 | +885 | +929 | 1.50×10¹³ |
| 600 | 10¹⁸ | −0.432 | +856 | +753 | +988 | +781 | +825 | 4.99×10¹³ |
| 600 | 3×10¹⁸ | −0.375 | +761 | +658 | +893 | +687 | +730 | 1.50×10¹⁴ |
| 600 | 10¹⁹ | −0.313 | +657 | +554 | +790 | +583 | +626 | 4.98×10¹⁴ |
| 600 | 3×10¹⁹ | −0.256 | +563 | +460 | +696 | +488 | +532 | 1.49×10¹⁵ |
| 600 | 10²⁰ | −0.193 | +460 | +355 | +595 | +384 | +429 | 4.91×10¹⁵ |
| 600 | 3×10²⁰ | −0.134 | +368 | +258 | +509 | +289 | +336 | 1.43×10¹⁶ |
| 600 | 10²¹ | −0.065 | +277 | +147 | +442 | +186 | +240 | 4.24×10¹⁶ |
| 900 | 10¹⁷ | −0.840 | +1149 | +996 | +1451 | +1063 | +1116 | 4.33×10¹² |
| 900 | 3×10¹⁷ | −0.755 | +1055 | +902 | +1356 | +969 | +1021 | 1.30×10¹³ |
| 900 | 10¹⁸ | −0.661 | +951 | +798 | +1252 | +865 | +917 | 4.33×10¹³ |
| 900 | 3×10¹⁸ | −0.576 | +856 | +703 | +1157 | +770 | +823 | 1.30×10¹⁴ |
| 900 | 10¹⁹ | −0.483 | +753 | +600 | +1054 | +666 | +719 | 4.33×10¹⁴ |
| 900 | 3×10¹⁹ | −0.397 | +658 | +505 | +959 | +572 | +624 | 1.30×10¹⁵ |
| 900 | 10²⁰ | −0.303 | +555 | +401 | +855 | +469 | +521 | 4.30×10¹⁵ |
| 900 | 3×10²⁰ | −0.216 | +462 | +307 | +761 | +377 | +429 | 1.27×10¹⁶ |
| 900 | 10²¹ | −0.113 | +364 | +205 | +657 | +282 | +332 | 4.08×10¹⁶ |

With four different tenths of the k-points left out of the fit, the mean S at 300 K and 10¹⁹ holes per cm³ is +540.3, +540.3, +540.3 and +540.3.

With electrons, which are too heavy for band transport, so that these are formal values, BoltzTraP2's sums give the following, with S in μV/K:

| T (K) | Net doping per cm³ | Fermi level into the band (eV) | S xx | S yy | S zz | Mean S | Mean S in the second model | σ/τ (S/(m s)) |
| --- | --- | --- | --- | --- | --- | --- | --- | --- |
| 300 | 10¹⁷ | −0.277 | −1028 | −1048 | −1029 | −1032 | −1008 | 3.34×10¹³ |
| 300 | 3×10¹⁷ | −0.249 | −933 | −953 | −934 | −937 | −914 | 1.00×10¹⁴ |
| 300 | 10¹⁸ | −0.218 | −830 | −849 | −830 | −833 | −810 | 3.34×10¹⁴ |
| 300 | 3×10¹⁸ | −0.189 | −735 | −755 | −736 | −739 | −715 | 1.00×10¹⁵ |
| 300 | 10¹⁹ | −0.158 | −631 | −651 | −632 | −635 | −612 | 3.33×10¹⁵ |
| 300 | 3×10¹⁹ | −0.130 | −536 | −556 | −537 | −540 | −517 | 9.98×10¹⁵ |
| 300 | 10²⁰ | −0.099 | −433 | −453 | −433 | −436 | −413 | 3.31×10¹⁶ |
| 300 | 3×10²⁰ | −0.070 | −338 | −358 | −339 | −342 | −319 | 9.75×10¹⁶ |
| 300 | 10²¹ | −0.037 | −233 | −256 | −235 | −237 | −216 | 3.06×10¹⁷ |
| 600 | 10¹⁷ | −0.597 | −1078 | −1117 | −1075 | −1087 | −1078 | 1.62×10¹³ |
| 600 | 3×10¹⁷ | −0.541 | −983 | −1022 | −980 | −992 | −983 | 4.87×10¹³ |
| 600 | 10¹⁸ | −0.478 | −880 | −919 | −876 | −888 | −879 | 1.62×10¹⁴ |
| 600 | 3×10¹⁸ | −0.421 | −785 | −824 | −781 | −794 | −784 | 4.86×10¹⁴ |
| 600 | 10¹⁹ | −0.359 | −681 | −720 | −678 | −690 | −681 | 1.62×10¹⁵ |
| 600 | 3×10¹⁹ | −0.302 | −587 | −626 | −583 | −595 | −586 | 4.86×10¹⁵ |
| 600 | 10²⁰ | −0.240 | −483 | −522 | −479 | −491 | −482 | 1.61×10¹⁶ |
| 600 | 3×10²⁰ | −0.183 | −388 | −427 | −384 | −397 | −388 | 4.80×10¹⁶ |
| 600 | 10²¹ | −0.119 | −284 | −324 | −280 | −293 | −284 | 1.55×10¹⁷ |
| 900 | 10¹⁷ | −0.927 | −1101 | −1135 | −1093 | −1109 | −1105 | 1.08×10¹³ |
| 900 | 3×10¹⁷ | −0.842 | −1006 | −1041 | −998 | −1014 | −1011 | 3.24×10¹³ |
| 900 | 10¹⁸ | −0.749 | −902 | −937 | −894 | −911 | −907 | 1.08×10¹⁴ |
| 900 | 3×10¹⁸ | −0.663 | −808 | −842 | −800 | −816 | −812 | 3.24×10¹⁴ |
| 900 | 10¹⁹ | −0.570 | −704 | −738 | −696 | −712 | −709 | 1.08×10¹⁵ |
| 900 | 3×10¹⁹ | −0.485 | −609 | −644 | −601 | −618 | −614 | 3.24×10¹⁵ |
| 900 | 10²⁰ | −0.391 | −505 | −540 | −497 | −514 | −510 | 1.08×10¹⁶ |
| 900 | 3×10²⁰ | −0.305 | −410 | −445 | −402 | −419 | −415 | 3.21×10¹⁶ |
| 900 | 10²¹ | −0.210 | −306 | −341 | −298 | −315 | −311 | 1.05×10¹⁷ |

With four different tenths of the k-points left out of the fit, the mean S at 300 K and 10¹⁹ electrons per cm³ is −634.4, −635.0, −634.4 and −634.5.

### Limits

The error bar on a Seebeck coefficient from the bands alone is its largest change when a tenth of the k-points is left out of the fit. That covers the sampling alone, and not the functional or the model. Spin–orbit coupling is left out of S1, though heavy elements make up much of a band edge in the run that relaxed the cell, so that side's mass is uncertain. No power factor is given for holes. The holes' conductivity mass is over 3 electron masses, so they would go only about an atomic spacing between collisions, and band transport doesn't describe them. No power factor is given for electrons. The electrons' conductivity mass is over 3 electron masses, so they would go only about an atomic spacing between collisions, and band transport doesn't describe them. The holes are so heavy that they may hop, and the Seebeck coefficient of a band then doesn't apply. The electrons are so heavy that they may hop, and the Seebeck coefficient of a band then doesn't apply. The bands are taken as rigid, and as they are at 0 K. Whether the crystal can be doped so far, or survives these temperatures, isn't decided here.
